# Simulated properties of Ca2Sn5I2O6, polymorph S5

The nominal charges in Ca2Sn5I2O6 are Ca +2, Sn +2, I -1 and O -2. A structure search gave the polymorphs and their orderings their names. “The learned potential” is the interatomic potential of that search. Our DFT code, like VASP, is a plane-wave DFT code. These logs supplement a report on the compound, whose other calculations supply the inputs that aren't derived here.

S5, an ordered state, as relaxed in r²SCAN+rVV10 with no U, in fractional coordinates:
P1; a 5.788, b 7.690, c 8.097, α 71.7, β 70.3, γ 86.3
Ca 0.279 0.535 0.355
Ca 0.630 0.544 0.659
Sn 0.793 0.243 0.429
Sn 0.216 0.861 0.551
Sn 0.979 0.472 0.985
Sn 0.871 0.831 0.232
Sn 0.146 0.166 0.746
I 0.611 0.810 0.913
I 0.405 0.240 0.105
O 0.994 0.731 0.468
O 0.950 0.330 0.586
O 0.932 0.538 0.231
O 0.237 0.642 0.770
O 0.517 0.741 0.408
O 0.457 0.338 0.560
Ca has 7 I/O at 2.32–3.49 Å (uncounted ones from 3.32); Sn has 2 or 3 I/O at 2.01–3.19 Å (uncounted ones from 3.29).
By those neighbours, the Ca polyhedra share edges with one another and form sheets; the Sn polyhedra share corners with one another and form sheets. All the bonds between cations and anions together form sheets.

A calculation below may use another cell or other axes, or relax the structure again.

## Charges and bonding of Ca2Sn5I2O6 in polymorph S5

It is one ordered structure, in space group P1.

Bader's analysis divides space at the surfaces across which the electron density has no gradient, so that each nucleus has a basin. The basins were found in the density of all electrons, rebuilt from the projector-augmented waves, with the weights of Yu and Trinkle in critic2. The smooth valence density was then added up in them, since a grid can't resolve the cusps at the nuclei.

The cell has 15 atoms, and these vectors in Å, which fix the axes x, y and z and all fractional coordinates: a₁ = (5.7876, 0.0097, 0.0045); a₂ = (0.4889, 7.6739, -0.0269); a₃ = (2.7227, 2.4048, 7.2360). The density is that of r²SCAN+rVV10 in VASP at 600 eV, on a 4×3×3 mesh of k-points, and is tabulated on a grid of 90×120×120 points.

```
       N       E                     dE             d eps       ncg     rms          rms(c)
DAV:   1    -0.254473574152E+03   -0.25447E+03   -0.46996E+00  5944   0.325E+01    0.313E+00
DAV:   2    -0.254434275331E+03    0.39299E-01   -0.74948E-01  6384   0.169E+01    0.160E+00
DAV:   3    -0.254457623810E+03   -0.23348E-01   -0.35477E-01  6384   0.719E+00    0.130E+00
DAV:   4    -0.254457198059E+03    0.42575E-03   -0.65821E-02  6384   0.517E+00    0.100E+00
DAV:   5    -0.254461596886E+03   -0.43988E-02   -0.12166E-02  6384   0.171E+00    0.390E-01
DAV:   6    -0.254461211795E+03    0.38509E-03   -0.63636E-03  6384   0.141E+00    0.546E-02
DAV:   7    -0.254461216840E+03   -0.50452E-05   -0.18839E-03  6384   0.514E-01    0.891E-02
DAV:   8    -0.254461194310E+03    0.22530E-04   -0.19452E-04  5216   0.186E-01    0.741E-02
DAV:   9    -0.254461050882E+03    0.14343E-03   -0.15772E-04  4264   0.321E-01    0.174E-02
DAV:  10    -0.254460934957E+03    0.11592E-03   -0.17201E-04  4528   0.237E-01    0.441E-02
DAV:  11    -0.254460947400E+03   -0.12442E-04   -0.38710E-05  3624   0.107E-01    0.364E-02
DAV:  12    -0.254460952192E+03   -0.47925E-05   -0.13867E-05  3136   0.707E-02    0.242E-02
DAV:  13    -0.254460943763E+03    0.84293E-05   -0.41998E-05  3816   0.152E-01    0.715E-03
DAV:  14    -0.254460924625E+03    0.19138E-04   -0.43002E-06  2736   0.803E-02    0.400E-03
DAV:  15    -0.254460928443E+03   -0.38175E-05   -0.40717E-06  2768   0.416E-02
   1 F= -.25446093E+03 E0= -.25446093E+03  d E =-.178979E-33
```

This is critic2's table, with the atoms in order of atomic number. Volumes are in bohr³, each of 0.14818 Å³. The last column has the valence electrons in each basin, and the columns cp, ncp and mult, which label the sites, aren't used. Nor are Pop and Lap, the sums of the whole density and its Laplacian, which the cusps spoil.

```
* Integrated atomic properties
# Integrable properties 1 to 4
# Id   cp   ncp   Name  Z   mult     Volume            Pop             Lap          electrons
  1    1    1      O    8   --   1.01670461E+02  9.35292726E+00  5.79894521E-01  7.36998593E+00
  2    2    2      O    8   --   1.02187180E+02  9.33718854E+00  1.67009711E+00  7.36385956E+00
  3    3    3      O    8   --   1.00896905E+02  9.32543104E+00 -2.17249374E+00  7.34346169E+00
  4    4    4      O    8   --   1.02773157E+02  9.32118718E+00 -3.06774113E-01  7.33823413E+00
  5    5    5      O    8   --   9.94683976E+01  9.36330299E+00 -1.79390843E-01  7.35875663E+00
  6    6    6      O    8   --   1.02257258E+02  9.36548237E+00  1.18246348E+00  7.37045273E+00
  7    7    7      Ca   20  --   8.68481775E+01  1.85616102E+01  8.74473577E-01  8.41682153E+00
  8    8    8      Ca   20  --   8.53170648E+01  1.84271819E+01 -8.62841376E-01  8.41089274E+00
  9    9    9      Sn   50  --   1.64077517E+02  4.70173805E+01  7.31426684E-01  1.27249826E+01
  10   10   10     Sn   50  --   1.47456760E+02  4.68838287E+01  5.65876649E-02  1.26122484E+01
  11   11   11     Sn   50  --   1.53029678E+02  4.79411467E+01  2.01791168E+00  1.28084660E+01
  12   12   12     Sn   50  --   1.66269858E+02  4.72277705E+01 -1.77812304E+00  1.26906133E+01
  13   13   13     Sn   50  --   1.70918828E+02  4.74375072E+01 -7.34197999E-01  1.28535985E+01
  14   14   14     I    53  --   2.94336717E+02  5.22989751E+01  1.65242781E-01  7.66181437E+00
  15   15   15     I    53  --   2.92948526E+02  5.18307816E+01 -1.24427639E+00  7.67581166E+00
------------------------------------------------------------------------------------------------
  Sum                            2.17045648E+03  4.33691702E+02 -1.05242481E-11  1.40000000E+02
```

critic2 took 4.2 s, reading the grids included, with 16 threads (Intel(R) Xeon(R) Processor).

The basins hold 140.000 of the cell's 140 valence electrons, and fill 321.63 of its 321.63 Å³. An atom's charge is the valence count that the calculation gives it, less the electrons N in its basin. Its radius is that of a sphere of the basin's volume.

| Site | Atoms | Fractional position | Valence | N | Charge (e) | Volume (Å³) | Radius (Å) |
| --- | --- | --- | --- | --- | --- | --- | --- |
| Ca1 | 1 | 0.279 0.535 0.355 | 10 | 8.417 | +1.583 | 12.87 | 1.45 |
| Ca2 | 1 | 0.630 0.544 0.659 | 10 | 8.411 | +1.589 | 12.64 | 1.45 |
| Sn1 | 1 | 0.793 0.243 0.429 | 14 | 12.725 | +1.275 | 24.31 | 1.80 |
| Sn2 | 1 | 0.216 0.861 0.551 | 14 | 12.612 | +1.388 | 21.85 | 1.73 |
| Sn3 | 1 | 0.979 0.472 0.985 | 14 | 12.809 | +1.191 | 22.68 | 1.76 |
| Sn4 | 1 | 0.871 0.831 0.232 | 14 | 12.691 | +1.309 | 24.64 | 1.81 |
| Sn5 | 1 | 0.146 0.166 0.746 | 14 | 12.854 | +1.146 | 25.33 | 1.82 |
| I1 | 1 | 0.611 0.810 0.913 | 7 | 7.662 | -0.662 | 43.62 | 2.18 |
| I2 | 1 | 0.405 0.240 0.105 | 7 | 7.676 | -0.676 | 43.41 | 2.18 |
| O1 | 1 | 0.994 0.731 0.468 | 6 | 7.370 | -1.370 | 15.07 | 1.53 |
| O2 | 1 | 0.950 0.330 0.586 | 6 | 7.364 | -1.364 | 15.14 | 1.53 |
| O3 | 1 | 0.932 0.538 0.231 | 6 | 7.343 | -1.343 | 14.95 | 1.53 |
| O4 | 1 | 0.237 0.642 0.770 | 6 | 7.338 | -1.338 | 15.23 | 1.54 |
| O5 | 1 | 0.517 0.741 0.408 | 6 | 7.359 | -1.359 | 14.74 | 1.52 |
| O6 | 1 | 0.457 0.338 0.560 | 6 | 7.370 | -1.370 | 15.15 | 1.54 |

For an error bar the charges were found again in r²SCAN with lighter settings: 500 eV, a 2×2×2 mesh, a grid of 72×96×96 points and no rVV10.

```
* Integrated atomic properties
# Integrable properties 1 to 4
# Id   cp   ncp   Name  Z   mult     Volume            Pop             Lap          electrons
  1    1    1      O    8   --   1.01504092E+02  9.36869831E+00 -3.54505999E-01  7.36881266E+00
  2    2    2      O    8   --   1.02053628E+02  9.31793375E+00  7.88764864E-01  7.36345959E+00
  3    3    3      O    8   --   1.00870063E+02  9.37568981E+00 -2.58525212E+00  7.34388767E+00
  4    4    4      O    8   --   1.02686451E+02  9.38558207E+00  1.31146502E-01  7.33835155E+00
  5    5    5      O    8   --   9.92841290E+01  9.37359624E+00  6.86594203E-01  7.35681208E+00
  6    6    6      O    8   --   1.02110744E+02  9.34668514E+00 -9.30358033E-01  7.36959200E+00
  7    7    7      Ca   20  --   8.70750012E+01  1.85404786E+01  7.94349067E-01  8.41748454E+00
  8    8    8      Ca   20  --   8.54844933E+01  1.75430557E+01 -1.97810021E-01  8.41155082E+00
  9    9    9      Sn   50  --   1.64106191E+02  4.73898205E+01  7.63423777E-03  1.27243553E+01
  10   10   10     Sn   50  --   1.47716393E+02  4.64839629E+01  1.79693610E-03  1.26139243E+01
  11   11   11     Sn   50  --   1.52996857E+02  4.61828864E+01  1.94548150E+00  1.28061185E+01
  12   12   12     Sn   50  --   1.66115528E+02  4.78547269E+01  2.10032993E+00  1.26885160E+01
  13   13   13     Sn   50  --   1.70713595E+02  4.69206923E+01  4.16338181E+00  1.28489138E+01
  14   14   14     I    53  --   2.94450255E+02  5.21255697E+01 -2.39139192E+00  7.66495148E+00
  15   15   15     I    53  --   2.93289065E+02  5.80938479E+01 -4.16016096E+00  7.68326722E+00
------------------------------------------------------------------------------------------------
  Sum                            2.17045648E+03  4.37303226E+02 -1.12434506E-11  1.39999998E+02
```

critic2 took 2.5 s, reading the grids included, with 16 threads (AMD EPYC).

Then they were found with those settings in the hybrid HSE06.

```
       N       E                     dE             d eps       ncg     rms          rms(c)
DAV:   1    -0.108020897557E+03   -0.10802E+03   -0.44889E+00  2370   0.276E+01    0.117E+00
DAV:   2    -0.108096599670E+03   -0.75702E-01   -0.52451E-01  2542   0.772E+00    0.124E+00
DAV:   3    -0.108106505264E+03   -0.99056E-02   -0.49767E-02  2214   0.213E+00    0.106E+00
DAV:   4    -0.108110101238E+03   -0.35960E-02   -0.12978E-02  1948   0.140E+00    0.814E-01
DAV:   5    -0.108111479337E+03   -0.13781E-02   -0.23830E-03  1282   0.744E-01    0.617E-01
DAV:   6    -0.108112111611E+03   -0.63227E-03   -0.63593E-04   950   0.628E-01    0.466E-01
DAV:   7    -0.108112481283E+03   -0.36967E-03   -0.83000E-04   966   0.532E-01    0.348E-01
DAV:   8    -0.108112708688E+03   -0.22740E-03   -0.48304E-04   848   0.540E-01    0.260E-01
DAV:   9    -0.108112870362E+03   -0.16167E-03   -0.59001E-04   874   0.483E-01    0.194E-01
DAV:  10    -0.108112973720E+03   -0.10336E-03   -0.34690E-04   794   0.467E-01    0.144E-01
DAV:  11    -0.108113043365E+03   -0.69645E-04   -0.26991E-04   772   0.428E-01    0.106E-01
DAV:  12    -0.108113096616E+03   -0.53251E-04   -0.24120E-04   756   0.411E-01    0.780E-02
DAV:  13    -0.108113138722E+03   -0.42106E-04   -0.22098E-04   746   0.372E-01    0.575E-02
DAV:  14    -0.108113172051E+03   -0.33328E-04   -0.18799E-04   742   0.389E-01
   1 F= -.10811317E+03 E0= -.10811317E+03  d E =-.527675E-28
```

```
* Integrated atomic properties
# Integrable properties 1 to 4
# Id   cp   ncp   Name  Z   mult     Volume            Pop             Lap          electrons
  1    1    1      O    8   --   1.01806860E+02  9.38530300E+00 -1.74440973E-01  7.38504452E+00
  2    2    2      O    8   --   1.02318006E+02  9.33271920E+00  7.30233910E-01  7.37791374E+00
  3    3    3      O    8   --   1.01343316E+02  9.39533860E+00 -2.44400018E+00  7.36318234E+00
  4    4    4      O    8   --   1.02990916E+02  9.40068717E+00  1.40332305E-01  7.35306343E+00
  5    5    5      O    8   --   9.95244882E+01  9.38843437E+00  7.05092926E-01  7.37128993E+00
  6    6    6      O    8   --   1.02386661E+02  9.36192658E+00 -4.11315262E-01  7.38452077E+00
  7    7    7      Ca   20  --   8.67715741E+01  1.85232827E+01  7.75245081E-01  8.40089212E+00
  8    8    8      Ca   20  --   8.51740324E+01  1.75268849E+01 -1.01475257E-01  8.39599478E+00
  9    9    9      Sn   50  --   1.63645803E+02  4.73717996E+01 -2.67799120E-01  1.27066170E+01
  10   10   10     Sn   50  --   1.47683182E+02  4.64765481E+01 -2.20846227E-02  1.26066694E+01
  11   11   11     Sn   50  --   1.52465321E+02  4.61619747E+01  2.15369011E+00  1.27853592E+01
  12   12   12     Sn   50  --   1.65462460E+02  4.78368336E+01  1.86330175E+00  1.26707012E+01
  13   13   13     Sn   50  --   1.69791892E+02  4.68949699E+01  3.59981748E+00  1.28233370E+01
  14   14   14     I    53  --   2.95193785E+02  5.21378582E+01 -2.46987398E+00  7.67743728E+00
  15   15   15     I    53  --   2.93898188E+02  5.81084694E+01 -4.07672416E+00  7.69797484E+00
------------------------------------------------------------------------------------------------
  Sum                            2.17045648E+03  4.37303030E+02 -7.14628356E-12  1.39999998E+02
```

The error bar is the root of the sum of the squares of the two changes in each element's mean. It covers the settings and the choice between these two functionals, and not the choice of how to divide space.

| Element | First run (e) | Lighter settings (e) | HSE06 (e) | ± |
| --- | --- | --- | --- | --- |
| Ca | +1.586 | +1.585 | +1.602 | 0.016 |
| Sn | +1.262 | +1.264 | +1.281 | 0.018 |
| I | -0.669 | -0.674 | -0.688 | 0.015 |
| O | -1.357 | -1.357 | -1.372 | 0.016 |

Hirshfeld's rule divides space otherwise. It shares the density at each point among the atoms in proportion to their free, neutral densities, and usually gives smaller charges. Here it was applied to the smooth valence density of the first run.

```
* Integrated atomic properties
# Integrable properties 1 to 4
# Id   cp   ncp   Name  Z   mult     Volume            Pop             Lap          electrons
  1    1    1      O    8   --   5.75739102E+01  8.36188720E+00 -2.58973022E+00  6.37552625E+00
  2    2    2      O    8   --   5.76443566E+01  8.34025324E+00 -2.59534217E+00  6.36283394E+00
  3    3    3      O    8   --   5.73664438E+01  8.32594782E+00 -2.63504677E+00  6.34028954E+00
  4    4    4      O    8   --   5.94314890E+01  8.37008068E+00 -2.46850999E+00  6.38173599E+00
  5    5    5      O    8   --   5.70505935E+01  8.37625277E+00 -2.59582917E+00  6.36767162E+00
  6    6    6      O    8   --   5.74691983E+01  8.36844139E+00 -2.60843023E+00  6.36973272E+00
  7    7    7      Ca   20  --   1.70306610E+02  1.99040148E+01  3.49934315E+00  9.73614709E+00
  8    8    8      Ca   20  --   1.70953027E+02  1.97814280E+01  3.53826936E+00  9.74178774E+00
  9    9    9      Sn   50  --   2.00855366E+02  4.79142214E+01  2.15359681E+00  1.36293424E+01
  10   10   10     Sn   50  --   1.92341394E+02  4.78789242E+01  2.44874938E+00  1.36156926E+01
  11   11   11     Sn   50  --   1.92744949E+02  4.87932178E+01  1.86313754E+00  1.36584862E+01
  12   12   12     Sn   50  --   2.11666709E+02  4.81717206E+01  2.25563312E+00  1.36408188E+01
  13   13   13     Sn   50  --   2.15706778E+02  4.82445168E+01  1.76389948E+00  1.36650028E+01
  14   14   14     I    53  --   2.34613630E+02  5.16658349E+01 -9.87978174E-01  7.05179965E+00
  15   15   15     I    53  --   2.34732031E+02  5.11949602E+01 -1.04176211E+00  7.06313250E+00
------------------------------------------------------------------------------------------------
  Sum                            2.17045648E+03  4.33691702E+02  3.52280427E-11  1.40000000E+02
```

critic2 took 14.2 s, reading the grids included, with 16 threads (Intel(R) Xeon(R) Processor).

| Element | Valence | Mean N | Hirshfeld charge (e) | Bader charge (e) |
| --- | --- | --- | --- | --- |
| Ca | 10 | 9.739 | +0.261 | +1.586 |
| Sn | 14 | 13.642 | +0.358 | +1.262 |
| I | 7 | 7.057 | -0.057 | -0.669 |
| O | 6 | 6.366 | -0.366 | -1.357 |

The nominal charges are oxidation states that were assumed with the composition, and not calculated, so they need not be this structure's. Against them the mean Bader charges are Ca +1.59 for +2 (79%), Sn +1.26 for +2 (63%), I -0.67 for -1 (67%) and O -1.36 for -2 (68%).

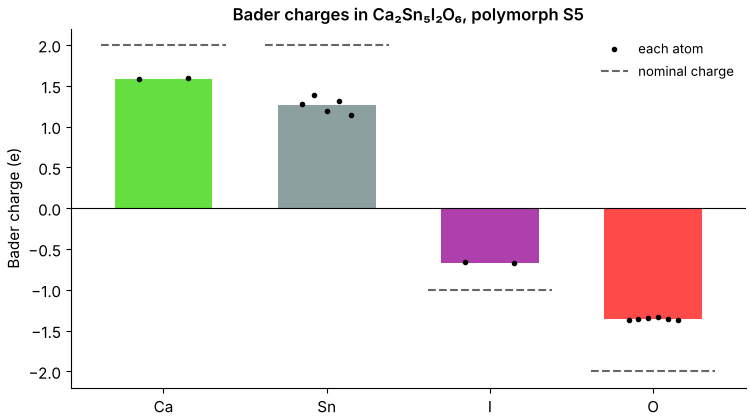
The Bader charge of each atom (dots) and each element's mean (bars), with the assumed nominal charges (dashed).

Neighbours are pairs with no third atom in the sphere that they span, and within 1.2 times either atom's nearest distance, with each distance scaled by the two covalent radii. A contact with under a fifth of the density of the densest one between the same elements is left out, as is one whose line dips twice. Along each pair's straight line the density of all electrons was interpolated, and its least value found. That lies close to the bond critical point of an unbent bond. It is low where closed shells touch, and higher where electrons are shared. Its place divides the distance into two radii.

| Pair | Distance (Å) | In the cell | Least density (e/Å³) | First radius (Å) | Second radius (Å) |
| --- | --- | --- | --- | --- | --- |
| Sn3–O4 | 2.009 | 1 | 0.748 | 1.02 | 0.98 |
| Sn2–O4 | 2.054 | 1 | 0.672 | 1.05 | 1.01 |
| Sn2–O1 | 2.068 | 1 | 0.661 | 1.05 | 1.01 |
| Sn1–O2 | 2.069 | 1 | 0.659 | 1.06 | 1.01 |
| Sn4–O5 | 2.074 | 1 | 0.648 | 1.06 | 1.02 |
| Sn2–O5 | 2.082 | 1 | 0.636 | 1.06 | 1.02 |
| Sn1–O6 | 2.083 | 1 | 0.639 | 1.06 | 1.02 |
| Sn5–O2 | 2.083 | 1 | 0.638 | 1.06 | 1.02 |
| Sn5–O6 | 2.121 | 1 | 0.585 | 1.08 | 1.04 |
| Sn3–O3 | 2.131 | 1 | 0.586 | 1.09 | 1.04 |
| Sn4–O1 | 2.168 | 1 | 0.528 | 1.11 | 1.06 |
| Sn4–O3 | 2.261 | 1 | 0.432 | 1.15 | 1.11 |
| Sn1–O3 | 2.332 | 1 | 0.379 | 1.19 | 1.14 |
| Ca1–O1 | 2.316 | 1 | 0.301 | 1.16 | 1.16 |
| Ca2–O4 | 2.322 | 1 | 0.288 | 1.16 | 1.16 |
| Ca1–O6 | 2.337 | 1 | 0.280 | 1.17 | 1.17 |
| Ca2–O5 | 2.382 | 1 | 0.255 | 1.19 | 1.19 |
| Ca2–O1 | 2.384 | 1 | 0.248 | 1.19 | 1.19 |
| Ca1–O5 | 2.391 | 1 | 0.246 | 1.20 | 1.20 |
| Ca2–O6 | 2.391 | 1 | 0.245 | 1.20 | 1.20 |
| Ca1–O2 | 2.394 | 1 | 0.246 | 1.20 | 1.20 |
| Ca2–O2 | 2.441 | 1 | 0.216 | 1.22 | 1.22 |
| Ca1–O3 | 2.526 | 1 | 0.180 | 1.24 | 1.29 |
| Sn2–Sn5 | 3.151 | 1 | 0.218 | 1.64 | 1.51 |
| Sn3–I2 | 3.189 | 1 | 0.191 | 1.44 | 1.75 |
| Sn3–I1 | 3.285 | 1 | 0.164 | 1.51 | 1.77 |
| Sn4–I1 | 3.441 | 1 | 0.123 | 1.62 | 1.82 |
| Sn3–I2 | 3.561 | 1 | 0.112 | 1.74 | 1.82 |
| Ca2–I1 | 3.303 | 1 | 0.095 | 1.39 | 1.92 |
| Ca1–I2 | 3.381 | 1 | 0.086 | 1.42 | 1.96 |
| Ca1–I1 | 3.478 | 1 | 0.068 | 1.46 | 2.02 |
| Ca2–I2 | 3.487 | 1 | 0.067 | 1.46 | 2.02 |

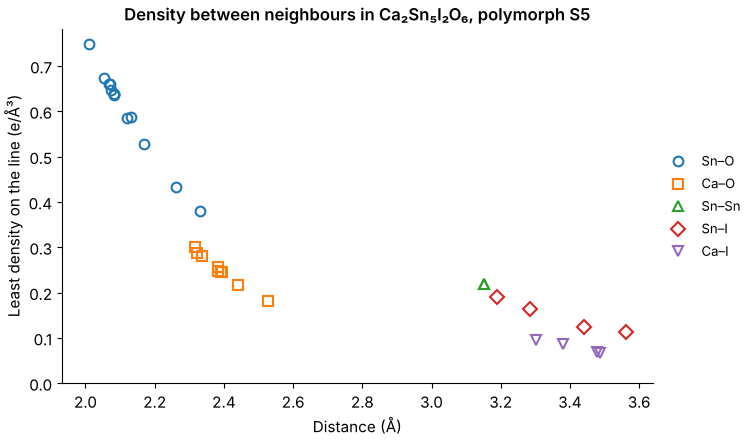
The least electron density on the straight line between each pair of neighbours, against their distance.

This is the density in e/Å³ along the densest contact of each pair of elements, against the share of the way from the first atom to the second.

| Share | Sn–O, 2.01 Å | Ca–O, 2.32 Å | Sn–Sn, 3.15 Å | Sn–I, 3.19 Å | Ca–I, 3.30 Å |
| --- | --- | --- | --- | --- | --- |
| 0.15 | 34 | 7.46 | 14.9 | 14.4 | 4.75 |
| 0.20 | 22.2 | 5.14 | 4.83 | 4.6 | 2.37 |
| 0.25 | 12.4 | 3.41 | 1.64 | 1.49 | 0.958 |
| 0.30 | 5.96 | 1.94 | 0.743 | 0.598 | 0.369 |
| 0.35 | 2.82 | 1.03 | 0.446 | 0.317 | 0.159 |
| 0.40 | 1.46 | 0.562 | 0.316 | 0.218 | 0.0992 |
| 0.45 | 0.919 | 0.354 | 0.25 | 0.191 | 0.1 |
| 0.50 | 0.754 | 0.301 | 0.221 | 0.206 | 0.135 |
| 0.55 | 0.793 | 0.353 | 0.222 | 0.262 | 0.201 |
| 0.60 | 0.991 | 0.5 | 0.261 | 0.364 | 0.309 |
| 0.65 | 1.38 | 0.785 | 0.369 | 0.533 | 0.479 |
| 0.70 | 2.02 | 1.3 | 0.661 | 0.813 | 0.749 |
| 0.75 | 3.02 | 2.19 | 1.59 | 1.43 | 1.28 |
| 0.80 | 4.44 | 3.65 | 4.86 | 3.77 | 3.19 |
| 0.85 | 6.24 | 5.73 | 14.9 | 14.4 | 12.5 |

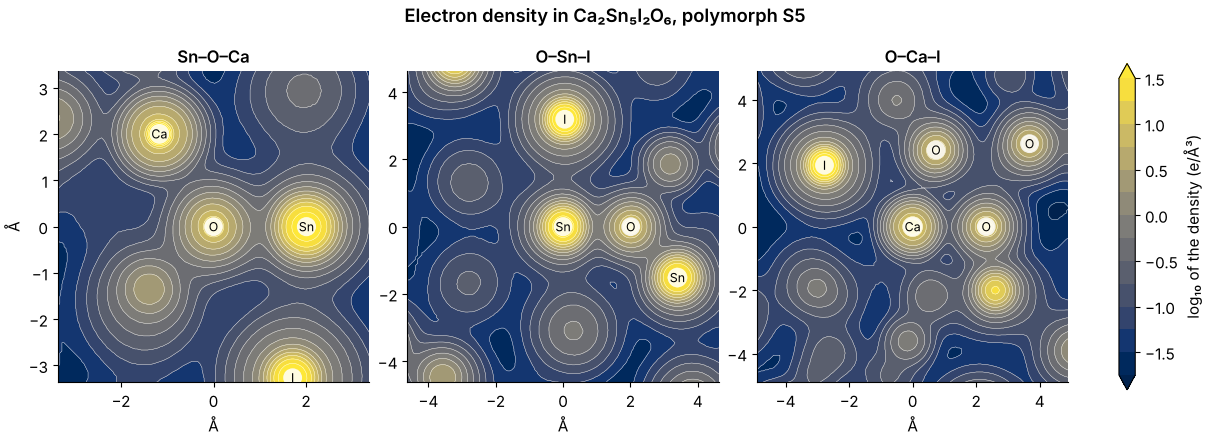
The density of all electrons in planes through Sn–O–Ca, O–Sn–I and O–Ca–I, with contours a quarter of a decade apart. Atoms within 0.35 Å of a plane are labelled.

The electron localisation function, ELF, is near 1 where electrons pair, 0.5 in a uniform gas, and near 0 between closed shells. It was found from the smooth valence orbitals on a grid of 36×48×50 points, so it is only qualitative near a nucleus, and means nothing inside the cores. These are its values along the same lines.

| Share | Sn–O | Ca–O | Sn–Sn | Sn–I | Ca–I |
| --- | --- | --- | --- | --- | --- |
| 0.25 | 0.03 | 0.86 | 0.35 | 0.26 | 0.79 |
| 0.30 | 0.09 | 0.83 | 0.46 | 0.30 | 0.46 |
| 0.35 | 0.17 | 0.68 | 0.52 | 0.24 | 0.11 |
| 0.40 | 0.23 | 0.35 | 0.62 | 0.23 | 0.04 |
| 0.45 | 0.26 | 0.12 | 0.67 | 0.30 | 0.12 |
| 0.50 | 0.29 | 0.10 | 0.60 | 0.44 | 0.47 |
| 0.55 | 0.40 | 0.25 | 0.50 | 0.64 | 0.77 |
| 0.60 | 0.60 | 0.56 | 0.38 | 0.78 | 0.86 |
| 0.65 | 0.76 | 0.78 | 0.32 | 0.84 | 0.89 |
| 0.70 | 0.81 | 0.85 | 0.33 | 0.86 | 0.89 |
| 0.75 | 0.80 | 0.86 | 0.27 | 0.85 | 0.88 |

| Pair | Mean ELF where the density is least |
| --- | --- |
| Sn–O | 0.27 |
| Ca–O | 0.08 |
| Sn–Sn | 0.56 |
| Sn–I | 0.23 |
| Ca–I | 0.04 |

Its maxima above 0.6 that lie over 0.45 Å from every nucleus mark bonding pairs, lone pairs, or the closed outer shell of an anion or a cation. One this close to a heavy atom can lie inside its core. In a void with almost no density the function is unreliable. Those over 0.5 Å beyond the nearest atom's covalent radius aren't listed. This is the highest beside each site.

| Nearest site | ELF | Fractional position | Distance (Å) | Next nearest | Its distance (Å) |
| --- | --- | --- | --- | --- | --- |
| I2 | 0.90 | 0.333 0.125 0.120 | 0.96 | Sn2 | 3.30 |
| I1 | 0.90 | 0.472 0.750 0.040 | 1.05 | Ca1 | 2.48 |
| Ca1 | 0.88 | 0.250 0.521 0.440 | 0.63 | O6 | 2.02 |
| Ca2 | 0.87 | 0.667 0.542 0.580 | 0.61 | O5 | 2.08 |
| O3 | 0.87 | 0.028 0.521 0.240 | 0.58 | Ca1 | 2.00 |
| O2 | 0.86 | 0.861 0.354 0.640 | 0.62 | Ca2 | 1.92 |
| O4 | 0.86 | 0.333 0.646 0.780 | 0.59 | Ca2 | 1.92 |
| O6 | 0.86 | 0.417 0.375 0.500 | 0.59 | Ca1 | 1.76 |
| O5 | 0.86 | 0.528 0.688 0.480 | 0.62 | Ca2 | 1.77 |
| O1 | 0.86 | 0.056 0.667 0.460 | 0.60 | Ca1 | 1.75 |
| Sn1 | 0.78 | 0.750 0.062 0.420 | 1.45 | Sn4 | 2.61 |
| Sn4 | 0.75 | 0.944 0.021 0.120 | 1.45 | Sn5 | 2.72 |
| Sn2 | 0.75 | 0.222 0.062 0.520 | 1.49 | Sn5 | 2.13 |
| Sn3 | 0.69 | 0.889 0.396 0.880 | 1.41 | O2 | 2.50 |
| Sn5 | 0.67 | 0.194 0.042 0.900 | 1.41 | Sn4 | 2.76 |

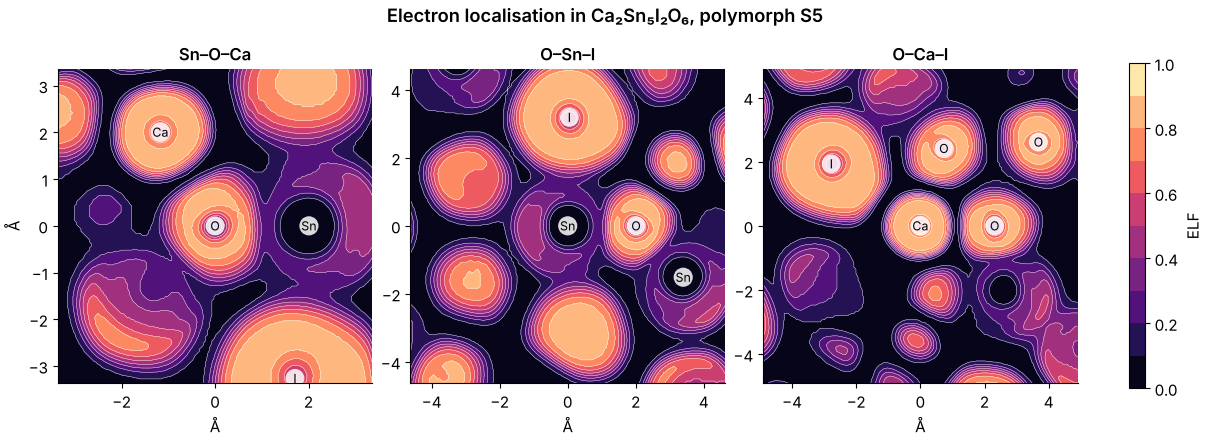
The electron localisation function of the valence electrons in planes through Sn–O–Ca, O–Sn–I and O–Ca–I. Atoms within 0.35 Å of a plane are labelled, and values inside their cores mean nothing. Any specks or ragged edges where the density is low are numerical noise.

VASP averages an electron's electrostatic energy in the smooth density over a small sphere round each nucleus. Between atoms of one element, a lower energy tends to bind the core electrons more tightly. It isn't a core level, which also feels exchange and correlation, and the true shape of the atom's own shells inside its sphere. So calculated core levels can split by more or less. These are VASP's values in eV, with the atoms in order of atomic number.

```
 average (electrostatic) potential at core
       1-119.3485       2-119.5658       3-119.7015       4-119.2138       5-119.3782
       6-119.5729       7 -98.6833       8 -98.5649       9 -81.4874      10 -81.3399
      11 -81.4908      12 -81.1921      13 -81.4667      14 -96.1463      15 -96.2149
```

| Site | Energy at the core (eV) | Below the element's mean (eV) | Madelung potential of the Bader charges (V) | Of the nominal charges (V) |
| --- | --- | --- | --- | --- |
| Ca1 | -98.683 | +0.06 | -17.23 | -23.77 |
| Ca2 | -98.565 | -0.06 | -17.52 | -24.14 |
| Sn1 | -81.487 | +0.09 | -12.59 | -19.17 |
| Sn2 | -81.340 | -0.06 | -14.59 | -21.44 |
| Sn3 | -81.491 | +0.10 | -11.58 | -18.51 |
| Sn4 | -81.192 | -0.20 | -13.37 | -20.39 |
| Sn5 | -81.467 | +0.07 | -9.82 | -15.90 |
| I1 | -96.146 | -0.03 | +4.42 | +6.67 |
| I2 | -96.215 | +0.03 | +5.88 | +9.00 |
| O1 | -119.349 | -0.11 | +12.86 | +17.52 |
| O2 | -119.566 | +0.10 | +13.17 | +19.39 |
| O3 | -119.701 | +0.24 | +12.02 | +17.82 |
| O4 | -119.214 | -0.25 | +12.39 | +18.16 |
| O5 | -119.378 | -0.09 | +12.34 | +16.91 |
| O6 | -119.573 | +0.11 | +13.20 | +19.21 |

The Madelung potentials are Ewald sums over point charges at the other nuclei. A higher one binds electrons more tightly, but it leaves out the atom's own charge and the shapes of its neighbours, so it need not follow small shifts. Their energy, E = ½ Σ qV, is -8.14 eV per atom with the Bader charges and -17.34 with the nominal ones.

## Thermal expansion and heat capacity of polymorph S5

The phonons here are calculated in the learned interatomic potential that was used for the structure search.

A harmonic crystal doesn't expand. A real one does because its frequencies change with strain, so that straining it can lower the phonons' free energy at the cost of some elastic energy. Two routes are taken. The first expands to first order about the static structure, which gives every direction. The second finds the least of the free energy over several volumes, which also gives the bulk modulus against temperature, but it keeps the static shape of the cell at each volume. Neither includes the change of frequency that the phonons' own amplitudes bring.

### Polymorph S5

The structure (P1, 15 atoms) was taken from DFT and relaxed again in the learned potential, since phonons need a structure at rest in the forces that are used. Its volume went from 21.442 to 21.204 Å³ per atom, a change of −1.1%, and the furthest that an atom moved within the cell was 0.038 Å. The conventional cell is then a = 5.770, b = 7.647 and c = 8.081 Å, with α = 71.4°, β = 70.4° and γ = 86.4°.

The force constants come from moving each of the 15 atoms of the primitive cell by ±0.02 Å along three axes, in a supercell of 1950 atoms whose shortest repeat is 36.4 Å. On a mesh of 12×10×10 wave vectors, which avoids Γ, the frequencies reach 20.40 THz and average 7.01 THz. The lowest is 0.15 THz, so none is imaginary.

The mesh's modes are spread as follows, per atom of the crystal. Each mode is divided among the elements by their shares of its kinetic energy.

| Frequency (THz) | All | O | Ca | Sn | I |
| --- | --- | --- | --- | --- | --- |
| 0.00 to 0.68 | 0.0109 | 0.0010 | 0.0008 | 0.0064 | 0.0028 |
| 0.68 to 1.36 | 0.1132 | 0.0079 | 0.0050 | 0.0631 | 0.0372 |
| 1.36 to 2.04 | 0.3318 | 0.0148 | 0.0092 | 0.1307 | 0.1771 |
| 2.04 to 2.72 | 0.3231 | 0.0150 | 0.0111 | 0.1676 | 0.1295 |
| 2.72 to 3.40 | 0.2409 | 0.0167 | 0.0183 | 0.1655 | 0.0404 |
| 3.40 to 4.08 | 0.2350 | 0.0214 | 0.0261 | 0.1794 | 0.0081 |
| 4.08 to 4.76 | 0.1451 | 0.0143 | 0.0199 | 0.1090 | 0.0019 |
| 4.76 to 5.44 | 0.0973 | 0.0197 | 0.0487 | 0.0281 | 0.0008 |
| 5.44 to 6.12 | 0.0962 | 0.0367 | 0.0357 | 0.0229 | 0.0009 |
| 6.12 to 6.80 | 0.0877 | 0.0195 | 0.0517 | 0.0162 | 0.0003 |
| 6.80 to 7.48 | 0.1441 | 0.0449 | 0.0774 | 0.0216 | 0.0002 |
| 7.48 to 8.16 | 0.1428 | 0.0614 | 0.0615 | 0.0197 | 0.0002 |
| 8.16 to 8.84 | 0.0851 | 0.0686 | 0.0116 | 0.0047 | 0.0001 |
| 8.84 to 9.52 | 0.0801 | 0.0714 | 0.0048 | 0.0038 | 0.0001 |
| 9.52 to 10.20 | 0.0751 | 0.0653 | 0.0049 | 0.0049 | 0.0000 |
| 10.20 to 10.88 | 0.0959 | 0.0840 | 0.0040 | 0.0079 | 0.0001 |
| 10.88 to 11.56 | 0.0763 | 0.0661 | 0.0033 | 0.0069 | 0.0000 |
| 11.56 to 12.24 | 0.0846 | 0.0748 | 0.0021 | 0.0077 | 0.0001 |
| 12.24 to 12.92 | 0.0694 | 0.0623 | 0.0012 | 0.0059 | 0.0000 |
| 12.92 to 13.60 | 0.0653 | 0.0588 | 0.0008 | 0.0057 | 0.0000 |
| 13.60 to 14.28 | 0.0646 | 0.0585 | 0.0005 | 0.0054 | 0.0000 |
| 14.28 to 14.96 | 0.0289 | 0.0269 | 0.0002 | 0.0018 | 0.0000 |
| 14.96 to 15.64 | 0.0249 | 0.0234 | 0.0002 | 0.0014 | 0.0000 |
| 15.64 to 16.32 | 0.0561 | 0.0527 | 0.0003 | 0.0031 | 0.0000 |
| 16.32 to 17.01 | 0.0254 | 0.0240 | 0.0002 | 0.0013 | 0.0000 |
| 17.01 to 17.69 | 0.0556 | 0.0529 | 0.0002 | 0.0025 | 0.0000 |
| 17.69 to 18.37 | 0.0563 | 0.0535 | 0.0003 | 0.0025 | 0.0000 |
| 18.37 to 19.05 | 0.0180 | 0.0170 | 0.0001 | 0.0009 | 0.0000 |
| 19.05 to 19.73 | 0.0036 | 0.0033 | 0.0000 | 0.0002 | 0.0000 |
| 19.73 to 20.41 | 0.0667 | 0.0632 | 0.0001 | 0.0033 | 0.0000 |

#### Heat capacity and entropy

With x = hν/kT, a mode adds k·x²eˣ/(eˣ − 1)² to the heat capacity, k[x/(eˣ − 1) − ln(1 − e⁻ˣ)] to the entropy, and hν/2 + kT ln(1 − e⁻ˣ) to the free energy. These are averaged over the mesh, and given per atom. The mean square frequency is 75.71 THz², which corresponds to a Debye temperature of (h/k)·√(5⟨ν²⟩/3) = 539 K.

| T (K) | Free energy (meV) | Energy (meV) | Entropy (k) | Cv (k) | Cv (J/(g K)) |
| --- | --- | --- | --- | --- | --- |
| 0 | 43.51 | 43.51 | 0.0000 | 0.0000 | 0.0000 |
| 30 | 43.34 | 43.91 | 0.2207 | 0.4701 | 0.0573 |
| 40 | 43.08 | 44.42 | 0.3882 | 0.6999 | 0.0853 |
| 50 | 42.67 | 45.11 | 0.5662 | 0.8977 | 0.1094 |
| 75 | 40.97 | 47.48 | 1.0081 | 1.2883 | 0.1570 |
| 100 | 38.35 | 50.59 | 1.4213 | 1.5873 | 0.1934 |
| 125 | 34.87 | 54.28 | 1.8022 | 1.8265 | 0.2226 |
| 150 | 30.60 | 58.43 | 2.1529 | 2.0197 | 0.2461 |
| 200 | 19.95 | 67.79 | 2.7755 | 2.3025 | 0.2806 |
| 250 | 6.81 | 78.14 | 3.3107 | 2.4888 | 0.3033 |
| 300 | −8.48 | 89.15 | 3.7763 | 2.6140 | 0.3185 |
| 350 | −25.65 | 100.61 | 4.1862 | 2.7005 | 0.3291 |
| 400 | −44.49 | 112.38 | 4.5510 | 2.7619 | 0.3365 |
| 450 | −64.82 | 124.38 | 4.8790 | 2.8068 | 0.3420 |
| 500 | −86.49 | 136.55 | 5.1766 | 2.8404 | 0.3461 |
| 600 | −133.41 | 161.24 | 5.6988 | 2.8863 | 0.3517 |
| 700 | −184.49 | 186.25 | 6.1461 | 2.9151 | 0.3552 |
| 800 | −239.17 | 211.46 | 6.5367 | 2.9343 | 0.3575 |
| 900 | −297.02 | 236.80 | 6.8831 | 2.9477 | 0.3592 |
| 1000 | −357.70 | 262.25 | 7.1942 | 2.9574 | 0.3604 |

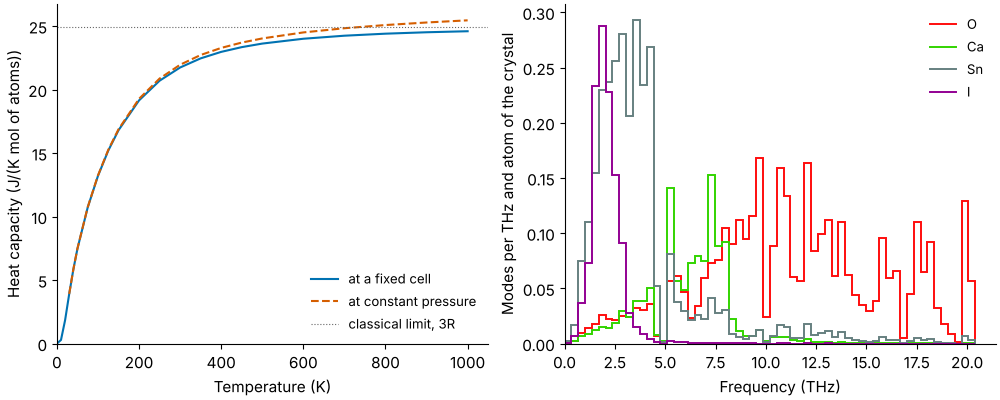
The lattice's heat capacity in S5 (left), and the density of the phonons from which it comes, divided among the elements by their shares of each mode's kinetic energy (right).

#### Stiffness

The cell was strained by ±0.6% in each of the six Voigt directions, with shears as engineering strains, and its atoms were relaxed each time. x, y and z are the Cartesian axes in which the conventional cell's unit vectors are a = (1.000, 0.000, 0.000), b = (0.062, 0.998, 0.000), c = (0.335, 0.298, 0.894). Stresses are in GPa, and positive in tension.

| Strain | xx | yy | zz | yz | xz | xy | Energy (meV/atom) | Largest shift (Å) |
| --- | --- | --- | --- | --- | --- | --- | --- | --- |
| +xx | 0.626 | 0.101 | 0.137 | 0.004 | −0.012 | 0.001 | 0.249 | 0.008 |
| −xx | −0.640 | −0.101 | −0.144 | −0.001 | 0.013 | −0.002 | 0.253 | 0.009 |
| +yy | 0.094 | 0.318 | 0.099 | 0.053 | −0.004 | −0.007 | 0.126 | 0.010 |
| −yy | −0.103 | −0.344 | −0.109 | −0.058 | 0.004 | 0.009 | 0.135 | 0.010 |
| +zz | 0.136 | 0.102 | 0.374 | −0.015 | −0.009 | 0.015 | 0.149 | 0.012 |
| −zz | −0.142 | −0.106 | −0.397 | 0.020 | 0.011 | −0.016 | 0.157 | 0.011 |
| +yz | 0.002 | 0.053 | −0.019 | 0.109 | 0.016 | 0.006 | 0.043 | 0.008 |
| −yz | −0.004 | −0.058 | 0.014 | −0.110 | −0.017 | −0.007 | 0.044 | 0.008 |
| +xz | −0.014 | −0.002 | −0.011 | 0.017 | 0.107 | 0.018 | 0.043 | 0.012 |
| −xz | 0.012 | 0.004 | 0.009 | −0.016 | −0.107 | −0.017 | 0.042 | 0.013 |
| +xy | 0.001 | −0.006 | 0.016 | 0.007 | 0.018 | 0.092 | 0.036 | 0.012 |
| −xy | −0.003 | 0.009 | −0.015 | −0.006 | −0.017 | −0.091 | 0.036 | 0.012 |

Each column of the stiffness is the difference between two such stresses over 0.012. So C₁₁ = (0.626 − (−0.640))/0.012 = 105.5 GPa. Making the matrix symmetric and giving it the relaxed structure's symmetry changes no entry by more than 0.3 GPa.

| C (GPa) | xx | yy | zz | yz | xz | xy |
| --- | --- | --- | --- | --- | --- | --- |
| xx | 105.5 | 16.6 | 23.3 | 0.4 | −2.1 | 0.3 |
| yy | 16.6 | 55.2 | 17.4 | 9.3 | −0.6 | −1.3 |
| zz | 23.3 | 17.4 | 64.2 | −2.8 | −1.7 | 2.6 |
| yz | 0.4 | 9.3 | −2.8 | 18.2 | 2.8 | 1.1 |
| xz | −2.1 | −0.6 | −1.7 | 2.8 | 17.8 | 2.9 |
| xy | 0.3 | −1.3 | 2.6 | 1.1 | 2.9 | 15.2 |

Its least eigenvalue is 13.1 GPa, so it resists every strain. Its inverse is the compliance S, and one over the sum of S's upper left nine entries is the static bulk modulus under even pressure, 34.0 GPa.

#### Grüneisen parameters

The force constants were calculated again in each of the twelve strained cells. A mode with eigenvector e and angular frequency ω then has γᵢ = −⟨e|∂D/∂εᵢ|e⟩/(2ω²) = −∂ln ω/∂εᵢ, where D is the dynamical matrix, and its volume parameter is the mean of γ along x, y and z. The optical modes at Γ are these. Modes within 0.005 THz share their mean. No separate long-range electric term is added to the phonons, so the splitting of longitudinal from transverse optical modes is missing at Γ and rough near it.

| Mode | THz | Mostly | γ xx | γ yy | γ zz | γ volume |
| --- | --- | --- | --- | --- | --- | --- |
| 4 | 1.53 | I 78% | 1.05 | 2.21 | 3.04 | 2.10 |
| 5 | 1.72 | I 51% | 1.40 | 2.88 | 0.94 | 1.74 |
| 6 | 1.86 | Sn 54% | 0.74 | 0.67 | 0.52 | 0.64 |
| 7 | 1.94 | I 70% | 0.81 | 0.48 | 3.29 | 1.52 |
| 8 | 2.00 | I 64% | 1.47 | 1.41 | 2.00 | 1.63 |
| 9 | 2.19 | Sn 71% | 0.40 | 1.65 | 1.73 | 1.26 |
| 10 | 2.35 | Sn 71% | 1.48 | 1.07 | 0.52 | 1.02 |
| 11 | 2.44 | I 74% | 1.34 | 1.92 | 0.73 | 1.33 |
| 12 | 2.57 | I 53% | 1.33 | 1.26 | 1.02 | 1.21 |
| 13 | 2.83 | Sn 77% | 0.55 | 1.62 | 0.15 | 0.78 |
| 14 | 2.99 | Sn 71% | 0.14 | 0.96 | −0.08 | 0.34 |
| 15 | 3.42 | Sn 71% | 1.41 | 0.61 | 0.64 | 0.89 |
| 16 | 3.66 | Sn 80% | 0.55 | 0.09 | 0.48 | 0.38 |
| 17 | 3.74 | Sn 79% | 0.40 | 0.89 | 0.62 | 0.64 |
| 18 | 3.90 | Sn 81% | −0.22 | 0.52 | 0.50 | 0.26 |
| 19 | 4.06 | Sn 73% | 0.67 | 2.11 | 0.56 | 1.11 |
| 20 | 4.24 | Sn 69% | 0.46 | 0.19 | 0.30 | 0.32 |
| 21 | 4.43 | Sn 78% | 0.53 | 0.46 | 0.28 | 0.43 |
| 22 | 5.16 | Ca 44% | 0.19 | 0.58 | 0.16 | 0.31 |
| 23 | 5.60 | Ca 46% | 0.04 | 0.57 | 0.39 | 0.33 |
| 24 | 5.95 | Ca 65% | 0.80 | 0.58 | 0.25 | 0.54 |
| 25 | 6.14 | Ca 49% | 0.84 | 0.11 | 0.93 | 0.63 |
| 26 | 6.67 | O 45% | 0.71 | 0.75 | 0.31 | 0.59 |
| 27 | 7.05 | O 66% | 1.68 | 0.96 | 0.45 | 1.03 |
| 28 | 7.58 | Ca 46% | 0.73 | 0.24 | 0.62 | 0.53 |
| 29 | 7.72 | Ca 54% | 1.17 | 0.60 | 0.49 | 0.75 |
| 30 | 8.01 | Ca 45% | 1.22 | 0.44 | 0.68 | 0.78 |
| 31 | 8.38 | O 74% | 0.26 | 0.27 | 0.58 | 0.37 |
| 32 | 8.99 | O 78% | 0.16 | 0.41 | 0.16 | 0.24 |
| 33 | 9.81 | O 89% | 1.08 | 0.59 | 0.66 | 0.77 |
| 34 | 10.56 | O 90% | 1.77 | 0.36 | 0.27 | 0.80 |
| 35 | 10.88 | O 86% | 1.44 | 0.07 | 0.56 | 0.69 |
| 36 | 11.19 | O 87% | 1.04 | 0.31 | 0.61 | 0.65 |
| 37 | 11.90 | O 89% | 0.93 | 0.36 | 0.67 | 0.66 |
| 38 | 12.29 | O 91% | 0.90 | 0.46 | 0.65 | 0.67 |
| 39 | 13.05 | O 90% | 0.97 | 0.37 | 1.11 | 0.82 |
| 40 | 13.72 | O 92% | 1.25 | 0.39 | 0.52 | 0.72 |
| 41 | 14.29 | O 94% | 1.56 | 0.54 | 0.60 | 0.90 |
| 42 | 15.50 | O 93% | 1.34 | 0.62 | 0.51 | 0.82 |
| 43 | 17.63 | O 95% | 1.40 | 0.22 | 0.53 | 0.72 |
| 44 | 18.11 | O 96% | 1.14 | 0.18 | 0.41 | 0.58 |
| 45 | 19.81 | O 95% | 0.67 | 0.18 | 0.77 | 0.54 |

Over the whole mesh, with the branches numbered by frequency at each wave vector:

| Branch | Range (THz) | Mean γ | Its standard deviation | Heat capacity at 300 K (k) | Mostly |
| --- | --- | --- | --- | --- | --- |
| 1 | 0.15 to 1.26 | 1.41 | 0.57 | 0.998 | Sn 56% |
| 2 | 0.23 to 1.51 | 1.67 | 0.46 | 0.997 | Sn 48% |
| 3 | 0.34 to 1.65 | 1.70 | 0.56 | 0.996 | I 52% |
| 4 | 1.39 to 1.81 | 1.44 | 0.46 | 0.994 | I 57% |
| 5 | 1.56 to 1.92 | 1.21 | 0.37 | 0.993 | I 51% |
| 6 | 1.67 to 2.04 | 1.15 | 0.33 | 0.993 | I 47% |
| 7 | 1.85 to 2.14 | 1.17 | 0.31 | 0.992 | I 50% |
| 8 | 1.99 to 2.31 | 1.11 | 0.28 | 0.990 | I 47% |
| 9 | 2.12 to 2.44 | 1.09 | 0.23 | 0.989 | Sn 49% |
| 10 | 2.22 to 2.59 | 1.06 | 0.22 | 0.988 | Sn 49% |
| 11 | 2.31 to 2.70 | 1.05 | 0.18 | 0.986 | Sn 58% |
| 12 | 2.52 to 2.84 | 1.02 | 0.24 | 0.985 | Sn 58% |
| 13 | 2.68 to 2.98 | 0.89 | 0.21 | 0.983 | Sn 63% |
| 14 | 2.92 to 3.14 | 0.55 | 0.14 | 0.981 | Sn 72% |
| 15 | 3.08 to 3.43 | 0.69 | 0.14 | 0.978 | Sn 72% |
| 16 | 3.25 to 3.67 | 0.58 | 0.14 | 0.975 | Sn 77% |
| 17 | 3.44 to 3.79 | 0.45 | 0.13 | 0.973 | Sn 79% |
| 18 | 3.61 to 3.98 | 0.55 | 0.19 | 0.970 | Sn 77% |
| 19 | 3.77 to 4.17 | 0.58 | 0.17 | 0.967 | Sn 74% |
| 20 | 4.07 to 4.33 | 0.65 | 0.16 | 0.963 | Sn 76% |
| 21 | 4.28 to 4.52 | 0.40 | 0.11 | 0.960 | Sn 74% |
| 22 | 5.07 to 5.40 | 0.30 | 0.08 | 0.944 | Ca 47% |
| 23 | 5.32 to 5.68 | 0.36 | 0.09 | 0.938 | Ca 47% |
| 24 | 5.58 to 6.36 | 0.45 | 0.13 | 0.929 | O 41% |
| 25 | 6.08 to 6.81 | 0.68 | 0.13 | 0.915 | Ca 67% |
| 26 | 6.68 to 7.22 | 0.75 | 0.08 | 0.903 | Ca 50% |
| 27 | 7.07 to 7.38 | 0.82 | 0.15 | 0.895 | Ca 54% |
| 28 | 7.40 to 7.69 | 0.77 | 0.11 | 0.888 | Ca 49% |
| 29 | 7.70 to 8.13 | 0.82 | 0.16 | 0.877 | Ca 45% |
| 30 | 7.96 to 8.59 | 0.57 | 0.19 | 0.867 | O 63% |
| 31 | 8.39 to 8.98 | 0.41 | 0.14 | 0.854 | O 85% |
| 32 | 8.97 to 9.45 | 0.44 | 0.14 | 0.837 | O 88% |
| 33 | 9.60 to 9.89 | 0.79 | 0.04 | 0.819 | O 87% |
| 34 | 10.06 to 10.73 | 0.71 | 0.06 | 0.796 | O 88% |
| 35 | 10.59 to 11.46 | 0.70 | 0.05 | 0.781 | O 87% |
| 36 | 10.85 to 11.96 | 0.66 | 0.08 | 0.765 | O 87% |
| 37 | 11.84 to 12.31 | 0.68 | 0.05 | 0.741 | O 88% |
| 38 | 12.20 to 12.81 | 0.81 | 0.09 | 0.721 | O 90% |
| 39 | 12.82 to 13.55 | 0.58 | 0.08 | 0.698 | O 90% |
| 40 | 13.61 to 14.46 | 0.69 | 0.08 | 0.672 | O 91% |
| 41 | 14.32 to 16.23 | 0.80 | 0.06 | 0.625 | O 94% |
| 42 | 15.52 to 17.01 | 0.79 | 0.04 | 0.590 | O 94% |
| 43 | 17.16 to 17.92 | 0.64 | 0.04 | 0.541 | O 95% |
| 44 | 17.79 to 19.51 | 0.60 | 0.04 | 0.512 | O 95% |
| 45 | 19.81 to 20.40 | 0.53 | 0.01 | 0.453 | O 95% |

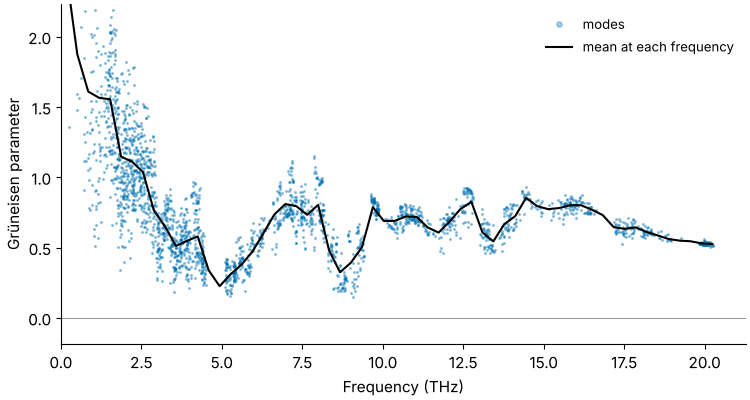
The volume Grüneisen parameters of 2,500 modes of S5 picked at random from the mesh, of which 17 lie outside the plot. A positive one softens as the crystal swells. Modes with a negative one hold 0.0% of the heat capacity at 300 K.

#### Expansion to first order

Warming at a fixed cell builds up a thermal pressure, positive in compression, whose slope with temperature is Σ c·γᵢ/V over the modes, where c is a mode's heat capacity. Letting the cell yield turns that into α = S·Σ c·γ/V. At 300 K, Cv = 2.6140 k per atom and V = 21.204 Å³ per atom, so Cv/V = 1.7020 MPa/K.

| Direction | γ, weighted by heat capacity | Thermal pressure's slope (MPa/K) | α (10⁻⁶/K) |
| --- | --- | --- | --- |
| xx | 0.804 | 1.369 | 6.94 |
| yy | 0.846 | 1.440 | 20.60 |
| zz | 0.794 | 1.351 | 12.99 |
| yz | 0.043 | 0.074 | −4.63 |
| xz | −0.019 | −0.033 | 2.38 |
| xy | −0.037 | −0.062 | −4.80 |

The first three add up to a volume coefficient of 40.5×10⁻⁶/K, and the shears are engineering strains. The tensor's principal values are 6.4, 12.4, 21.7×10⁻⁶/K. Zero-point motion alone swells the static cell by 0.58% in volume. The heat capacity at constant pressure adds T·V·α·C·α, which is 0.0261 k per atom at 300 K.

| T (K) | γ = αBV/Cv | α along a (10⁻⁶/K) | along b | along c | α volume | Volume over the static one (%) | Cp (J/(K mol of atoms)) |
| --- | --- | --- | --- | --- | --- | --- | --- |
| 30 | 1.370 | −0.26 | 7.42 | 3.21 | 12.32 | 0.589 | 3.911 |
| 40 | 1.246 | −0.05 | 10.03 | 4.52 | 16.68 | 0.603 | 5.825 |
| 50 | 1.162 | 0.23 | 12.00 | 5.48 | 19.95 | 0.622 | 7.473 |
| 75 | 1.033 | 1.12 | 15.16 | 7.04 | 25.45 | 0.679 | 10.734 |
| 100 | 0.960 | 2.13 | 16.92 | 8.10 | 29.14 | 0.748 | 13.236 |
| 125 | 0.914 | 3.10 | 18.00 | 8.96 | 31.91 | 0.824 | 15.243 |
| 150 | 0.882 | 3.97 | 18.71 | 9.68 | 34.09 | 0.907 | 16.870 |
| 200 | 0.845 | 5.34 | 19.54 | 10.76 | 37.19 | 1.086 | 19.266 |
| 250 | 0.823 | 6.29 | 19.99 | 11.49 | 39.20 | 1.277 | 20.863 |
| 300 | 0.811 | 6.94 | 20.25 | 11.98 | 40.53 | 1.476 | 21.951 |
| 350 | 0.802 | 7.40 | 20.41 | 12.33 | 41.44 | 1.681 | 22.718 |
| 400 | 0.797 | 7.72 | 20.53 | 12.57 | 42.09 | 1.890 | 23.276 |
| 450 | 0.793 | 7.96 | 20.60 | 12.75 | 42.56 | 2.102 | 23.696 |
| 500 | 0.790 | 8.14 | 20.66 | 12.89 | 42.91 | 2.316 | 24.022 |
| 600 | 0.786 | 8.38 | 20.74 | 13.07 | 43.39 | 2.747 | 24.495 |
| 700 | 0.784 | 8.54 | 20.78 | 13.19 | 43.69 | 3.183 | 24.826 |
| 800 | 0.782 | 8.64 | 20.81 | 13.26 | 43.88 | 3.621 | 25.076 |
| 900 | 0.781 | 8.71 | 20.83 | 13.32 | 44.02 | 4.060 | 25.277 |
| 1000 | 0.780 | 8.76 | 20.85 | 13.36 | 44.12 | 4.501 | 25.448 |

Under 30 K the mesh is too coarse for the few modes that count.

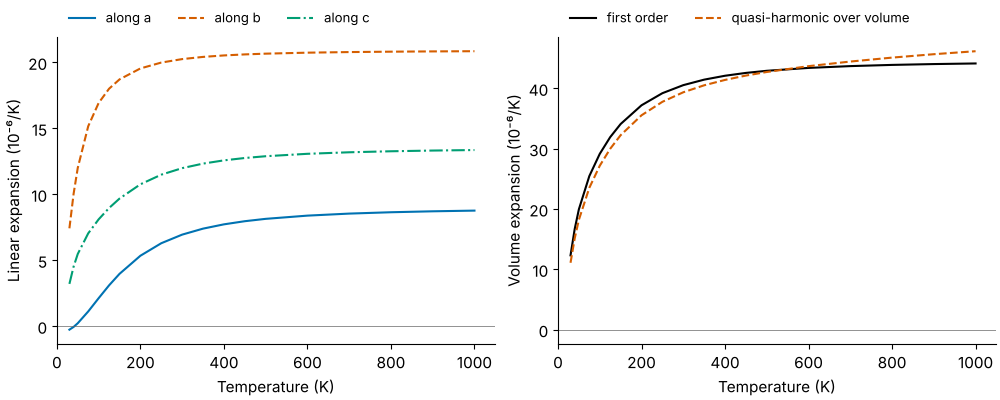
The coefficients of thermal expansion of S5, along the conventional cell's axes to first order (left) and of its volume (right). The quasi-harmonic curve ends where its least free energy leaves the volumes in the fit, or at 1,000 K.

#### The quasi-harmonic approximation over volume

At each of these volumes the cell's shape and the atoms were relaxed in the static potential, and the phonons were calculated again. Energies are in meV per atom, the static one being measured from the static minimum.

| Change (%) | Volume (Å³/atom) | Static energy | Static pressure (GPa) | Lowest mode (THz) | Mean (THz) | Phonons' free energy at 0 K | 300 K | 600 K | 900 K | In the fit |
| --- | --- | --- | --- | --- | --- | --- | --- | --- | --- | --- |
| −3.5 | 20.462 | 3.07 | 1.392 | 0.15 | 7.167 | 44.46 | −6.27 | −129.35 | −291.04 | yes |
| −2.0 | 20.780 | 0.96 | 0.747 | 0.16 | 7.103 | 44.06 | −7.06 | −130.77 | −293.12 | yes |
| −1.0 | 20.992 | 0.23 | 0.356 | 0.15 | 7.057 | 43.78 | −7.79 | −132.12 | −295.12 | yes |
| 0.0 | 21.204 | 0.00 | 0.000 | 0.15 | 7.013 | 43.51 | −8.48 | −133.41 | −297.02 | yes |
| 1.0 | 21.416 | 0.22 | −0.325 | 0.15 | 6.974 | 43.26 | −9.08 | −134.52 | −298.66 | yes |
| 2.0 | 21.628 | 0.84 | −0.619 | 0.15 | 6.935 | 43.02 | −9.71 | −135.70 | −300.40 | yes |
| 3.5 | 21.946 | 2.48 | −1.009 | 0.15 | 6.882 | 42.69 | −10.60 | −137.35 | −302.85 | yes |
| 5.0 | 22.265 | 4.82 | −1.343 | 0.15 | 6.835 | 42.40 | −11.38 | −138.83 | −305.03 | yes |
| 7.0 | 22.689 | 8.87 | −1.702 | 0.14 | 6.779 | 42.05 | −12.42 | −140.79 | −307.94 | yes |
| 9.5 | 23.219 | 15.07 | −2.019 | 0.10 | 6.722 | 41.70 | −13.50 | −142.82 | −310.95 | yes |

The static energy is fitted by a third-order Birch–Murnaghan curve, which gives the calculated pressures within 0.02 GPa, and the phonons' free energy by a parabola, which misses it at 300 K by at most 0.120 meV per atom. Their sum F is least at the equilibrium volume. There B = V·∂²F/∂V², α = (∂s/∂V)/B with s the entropy, and Cp = Cv + T·V·B·α².

| T (K) | Volume (Å³/atom) | B (GPa) | α volume (10⁻⁶/K) | The same to first order | Cp (J/(K mol of atoms)) |
| --- | --- | --- | --- | --- | --- |
| 0 | 21.3209 | 33.5 | 0.0 | 0.0 | 0.000 |
| 50 | 21.3298 | 33.3 | 18.2 | 20.0 | 7.504 |
| 75 | 21.3408 | 33.2 | 23.5 | 25.5 | 10.763 |
| 100 | 21.3546 | 33.0 | 27.2 | 29.1 | 13.266 |
| 125 | 21.3698 | 32.8 | 30.0 | 31.9 | 15.273 |
| 150 | 21.3870 | 32.7 | 32.2 | 34.1 | 16.900 |
| 200 | 21.4229 | 32.3 | 35.5 | 37.2 | 19.292 |
| 250 | 21.4621 | 31.9 | 37.8 | 39.2 | 20.881 |
| 300 | 21.5042 | 31.5 | 39.3 | 40.5 | 21.962 |
| 350 | 21.5469 | 31.2 | 40.5 | 41.4 | 22.721 |
| 400 | 21.5910 | 30.8 | 41.4 | 42.1 | 23.271 |
| 450 | 21.6365 | 30.4 | 42.1 | 42.6 | 23.684 |
| 500 | 21.6820 | 30.0 | 42.7 | 42.9 | 24.002 |
| 600 | 21.7764 | 29.3 | 43.7 | 43.4 | 24.461 |
| 700 | 21.8722 | 28.6 | 44.4 | 43.7 | 24.779 |
| 800 | 21.9707 | 27.9 | 45.1 | 43.9 | 25.015 |
| 900 | 22.0706 | 27.2 | 45.7 | 44.0 | 25.203 |
| 1000 | 22.1720 | 26.6 | 46.2 | 44.1 | 25.359 |

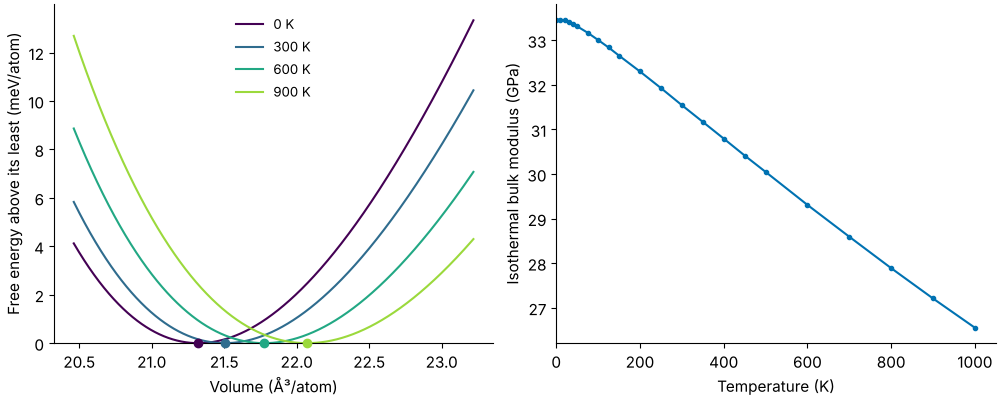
The fitted quasi-harmonic free energy of S5 against volume, each curve measured from its own lowest value, with a dot on each minimum that lies inside the range (left). The bulk modulus is the curvature at the minimum (right).

#### Error bars

The first-order calculation was repeated with a supercell of 855 atoms, a mesh of 10×6×6 and strains of ±1.0%. Its lowest mode is 0.21 THz. At 300 K the two runs give the following.

| Run | α along a (10⁻⁶/K) | along b | along c | α volume | γ = αBV/Cv | Static B (GPa) | Cp (J/(K mol of atoms)) | Entropy (J/(K mol of atoms)) |
| --- | --- | --- | --- | --- | --- | --- | --- | --- |
| Main | 6.94 | 20.25 | 11.98 | 40.53 | 0.81 | 34.04 | 21.95 | 31.40 |
| Repeated | 7.18 | 20.32 | 12.65 | 41.57 | 0.83 | 34.12 | 21.97 | 31.40 |

The fit over volume was repeated without an outer volume.

| Fit | B (GPa) | α volume (10⁻⁶/K) |
| --- | --- | --- |
| All volumes | 31.54 | 39.35 |
| Without the smallest | 32.08 | 40.23 |
| Without the largest | 31.21 | 39.94 |

| Value | Source | Arithmetic | Change |
| --- | --- | --- | --- |
| Volume expansion, first order (10⁻⁶/K) | supercell, mesh and strain | 41.57 − 40.53 | 1.04 |
| Volume expansion, first order (10⁻⁶/K) | the two theories | 39.35 − 40.53 | −1.18 |
| Volume expansion, quasi-harmonic over volume (10⁻⁶/K) | the two theories | 40.53 − 39.35 | 1.18 |
| Volume expansion, quasi-harmonic over volume (10⁻⁶/K) | the fit's range | 40.23 − 39.35 | 0.88 |
| Grüneisen parameter, αBV/Cv | supercell, mesh and strain | 0.83 − 0.81 | 0.02 |
| Grüneisen parameter, αBV/Cv | the two theories | −1.18 × 0.0200, which is BV/Cv in 10⁶ K | −0.02 |
| Cp (J/(K mol of atoms)) | supercell, mesh and strain | 21.97 − 21.95 | 0.02 |
| Cp (J/(K mol of atoms)) | the expansion's bar | 2 × 1.57/40.53 × 0.22, which is Cp − Cv | 0.02 |
| Vibrational entropy (J/(K mol of atoms)) | supercell, mesh and strain | 31.40 − 31.40 | 0.00 |
| Static bulk modulus (GPa) | supercell, mesh and strain | 34.12 − 34.04 | 0.08 |
| Bulk modulus, quasi-harmonic over volume (GPa) | the fit's range | 32.08 − 31.54 | 0.54 |

A value's bar is the root of the sum of the squares of its changes, and at least one in the last place that is printed.

### The polymorph's values

| At 300 K | Value | Error bar | The bar covers |
| --- | --- | --- | --- |
| Volume expansion, first order (10⁻⁶/K) | 40.5 | ±1.6 | supercell, mesh and strain; the two theories |
| Volume expansion, quasi-harmonic over volume (10⁻⁶/K) | 39.3 | ±1.5 | the two theories; the fit's range |
| Grüneisen parameter, αBV/Cv | 0.81 | ±0.03 | supercell, mesh and strain; the two theories |
| Cp (J/(K mol of atoms)) | 21.95 | ±0.03 | supercell, mesh and strain; the expansion's bar |
| Vibrational entropy (J/(K mol of atoms)) | 31.40 | ±0.01 | supercell, mesh and strain |
| Static bulk modulus (GPa) | 34.0 | ±0.1 | supercell, mesh and strain |
| Bulk modulus, quasi-harmonic over volume (GPa) | 31.5 | ±0.5 | the fit's range |
| Cp (J/(g K)) | 0.322 | ±0.001 | supercell, mesh and strain; the expansion's bar |
| Debye temperature of the hot limit, from the mean square frequency (K) | 539 | not calculated | nothing |

The linear expansion of S5 at 300 K, to first order and in 10⁻⁶/K, is:

| Run | Along a | Along b | Along c | Least principal value | Middle | Greatest |
| --- | --- | --- | --- | --- | --- | --- |
| Main | 6.9 | 20.2 | 12.0 | 6.4 | 12.4 | 21.7 |
| Repeated with other settings | 7.2 | 20.3 | 12.7 | 5.3 | 13.1 | 23.1 |

No bar covers anharmonicity beyond the quasi-harmonic level or the functional's error. No separate long-range electric term is added to the phonons, so the splitting of longitudinal from transverse optical modes is missing at Γ and rough near it. Values above room temperature assume that the phase survives.

The route over volume fits a parabola to the phonons' free energy and entropy. On the same volumes, other polynomials give:

| T (K) | Fit | Volume expansion (10⁻⁶/K) | Bulk modulus (GPa) |
| --- | --- | --- | --- |
| 300 | Parabola, as above | 39.3 | 31.5 |
| 300 | Cubic | 41.6 | 30.9 |
| 300 | Quartic | 41.9 | 31.6 |

So these quasi-harmonic values hang on the fit's order, which no bar covers. The higher orders also follow the noise more, so they don't replace the parabola's.

## Thermal conductivity of the lattice of polymorph S5

The phonons here are calculated in the learned interatomic potential that was used for the structure search.

Phonons carry heat in two ways. Each mode travels as a particle until it is scattered, which gives κ = Σ c·v·v·τ/V from its heat capacity c, group velocity v and lifetime τ. Where branches lie closer together than their widths, heat also passes between them like a wave. That second part, the coherence, comes from the terms of the Green–Kubo formula that join two different branches at one wave vector, each weighted by a Lorentzian of their difference in frequency with the sum of their widths. It is negligible in simple crystals, but its share grows with temperature, and it can dominate in large or soft cells. Both need the modes' widths, and so the cubic part of the energy.

### Polymorph S5

The structure (15 atoms in the primitive cell) is at rest in the potential, and its harmonic constants come from a supercell of 1950 atoms.

#### How anharmonic it is

Six supercells were drawn at each temperature from the harmonic phonons' own distribution of displacements, with zero-point motion and without modes under 0.3 THz. The measure is the rms of the force that the harmonic constants miss, over the rms of the whole force. The test's supercell is smaller than the phonons', and has harmonic constants of its own. Perturbation theory is taken here to be rough where that passes 0.4.

| T (K) | All atoms | O | Ca | Sn | I |
| --- | --- | --- | --- | --- | --- |
| 100 | 0.204 | 0.187 | 0.245 | 0.220 | 0.172 |
| 300 | 0.269 | 0.261 | 0.288 | 0.272 | 0.290 |
| 600 | 0.362 | 0.355 | 0.389 | 0.362 | 0.375 |

#### Third-order force constants

Each atom of the primitive cell was moved by ±0.03 Å along each axis, together with each atom within 6.07 Å of it, in a supercell of 120 atoms. That took 23,148 supercells. From the force F on a third atom, Φ = −[F(+,+) − F(+,−) − F(−,+) + F(−,−)]/(4h²), where h is the step. The constants were kept for the 13,947 ordered sets of three atoms, the first in the primitive cell, that all lie within that range of one another. They should not depend on the order of the three, and averaging over the orders changed them by 2.05%. They should also sum to zero over any one atom, since moving the whole crystal costs nothing. The cut-off breaks that rule slightly, and restoring it changed them by 1.11%.

#### Widths

A mode decays into two others, or merges with one, at a rate given by the golden rule, and its width is that rate over 2π. The sum runs over a mesh of 490 wave vectors, of which 246 are distinct, with tetrahedra for the conservation of energy. Natural isotopes add a width that doesn't depend on temperature. Widths here are full widths in THz, and a lifetime is τ = 1/(2π × width). These are the optical modes at Γ. The rule fails for a mode that is wider than its frequency, and overstates the isotopes' width in a flat branch. No separate long-range electric term is added to the phonons, so the splitting of longitudinal from transverse optical modes is missing at Γ and rough near it.

| Mode | THz | Width at 100 K | 300 K | 600 K | From isotopes | Lifetime at 300 K (ps) |
| --- | --- | --- | --- | --- | --- | --- |
| 4 | 1.53 | 0.0139 | 0.0484 | 0.0984 | 0.0001 | 3.29 |
| 5 | 1.72 | 0.0078 | 0.0268 | 0.0546 | 0.0003 | 5.86 |
| 6 | 1.86 | 0.0100 | 0.0368 | 0.0757 | 0.0002 | 4.31 |
| 7 | 1.94 | 0.0110 | 0.0372 | 0.0756 | 0.0002 | 4.26 |
| 8 | 2.00 | 0.0118 | 0.0413 | 0.0844 | 0.0002 | 3.84 |
| 9 | 2.19 | 0.0153 | 0.0563 | 0.1156 | 0.0005 | 2.80 |
| 10 | 2.35 | 0.0112 | 0.0394 | 0.0810 | 0.0007 | 3.97 |
| 11 | 2.44 | 0.0132 | 0.0460 | 0.0941 | 0.0002 | 3.45 |
| 12 | 2.57 | 0.0168 | 0.0615 | 0.1266 | 0.0004 | 2.57 |
| 13 | 2.83 | 0.0202 | 0.0707 | 0.1448 | 0.0018 | 2.19 |
| 14 | 2.99 | 0.0469 | 0.1752 | 0.3610 | 0.0057 | 0.879 |
| 15 | 3.42 | 0.0185 | 0.0625 | 0.1283 | 0.0020 | 2.46 |
| 16 | 3.66 | 0.0161 | 0.0593 | 0.1240 | 0.0021 | 2.59 |
| 17 | 3.74 | 0.0232 | 0.0800 | 0.1643 | 0.0044 | 1.88 |
| 18 | 3.90 | 0.0414 | 0.1453 | 0.3002 | 0.0045 | 1.06 |
| 19 | 4.06 | 0.0333 | 0.1077 | 0.2188 | 0.0028 | 1.44 |
| 20 | 4.24 | 0.0285 | 0.1029 | 0.2139 | 0.0033 | 1.50 |
| 21 | 4.43 | 0.0218 | 0.0887 | 0.1885 | 0.0052 | 1.69 |
| 22 | 5.16 | 0.0437 | 0.1670 | 0.3470 | 0.0047 | 0.927 |
| 23 | 5.60 | 0.0778 | 0.2753 | 0.5649 | 0.0041 | 0.570 |
| 24 | 5.95 | 0.0585 | 0.2014 | 0.4137 | 0.0054 | 0.769 |
| 25 | 6.14 | 0.0414 | 0.1585 | 0.3316 | 0.0058 | 0.969 |
| 26 | 6.67 | 0.1585 | 0.5425 | 1.1096 | 0.0014 | 0.293 |
| 27 | 7.05 | 0.0846 | 0.3194 | 0.6679 | 0.0012 | 0.496 |
| 28 | 7.58 | 0.0683 | 0.2214 | 0.4529 | 0.0055 | 0.701 |
| 29 | 7.72 | 0.0553 | 0.1846 | 0.3792 | 0.0083 | 0.825 |
| 30 | 8.01 | 0.0911 | 0.3011 | 0.6191 | 0.0095 | 0.512 |
| 31 | 8.38 | 0.1077 | 0.3306 | 0.6701 | 0.0004 | 0.481 |
| 32 | 8.99 | 0.3704 | 1.0149 | 2.0309 | 0.0012 | 0.157 |
| 33 | 9.81 | 0.0768 | 0.2657 | 0.5514 | 0.0029 | 0.593 |
| 34 | 10.56 | 0.0989 | 0.2717 | 0.5428 | 0.0048 | 0.576 |
| 35 | 10.88 | 0.1347 | 0.3831 | 0.7715 | 0.0016 | 0.414 |
| 36 | 11.19 | 0.1188 | 0.3095 | 0.6127 | 0.0014 | 0.512 |
| 37 | 11.90 | 0.1216 | 0.3084 | 0.6092 | 0.0028 | 0.511 |
| 38 | 12.29 | 0.1545 | 0.3634 | 0.7093 | 0.0004 | 0.437 |
| 39 | 13.05 | 0.2011 | 0.4681 | 0.9115 | 0.0026 | 0.338 |
| 40 | 13.72 | 0.2236 | 0.5617 | 1.1084 | 0.0014 | 0.283 |
| 41 | 14.29 | 0.2127 | 0.5253 | 1.0359 | 0.0004 | 0.303 |
| 42 | 15.50 | 0.1968 | 0.4734 | 0.9312 | 0.0007 | 0.336 |
| 43 | 17.63 | 0.1376 | 0.2754 | 0.5184 | 0.0049 | 0.568 |
| 44 | 18.11 | 0.2892 | 0.5223 | 0.9605 | 0.0058 | 0.301 |
| 45 | 19.81 | 0.2019 | 0.3843 | 0.7087 | 0.0000 | 0.414 |

Over the whole mesh at 300 K, with the branches numbered by frequency and the means weighted by heat capacity:

| Branch | Mean THz | Heat capacity (kJ/(m³ K)) | Mean speed (km/s) | Mean width (THz) | Particle conductivity (mW/(m K)) |
| --- | --- | --- | --- | --- | --- |
| 1 | 0.95 | 43.2 | 0.899 | 0.0237 | 198.8 |
| 2 | 1.21 | 43.2 | 1.099 | 0.0257 | 261.8 |
| 3 | 1.43 | 43.1 | 0.742 | 0.0300 | 219.0 |
| 4 | 1.63 | 43.2 | 0.444 | 0.0343 | 17.4 |
| 5 | 1.75 | 43.1 | 0.405 | 0.0358 | 13.9 |
| 6 | 1.87 | 43.1 | 0.449 | 0.0364 | 16.9 |
| 7 | 2.00 | 43.0 | 0.395 | 0.0383 | 13.4 |
| 8 | 2.12 | 43.0 | 0.437 | 0.0381 | 15.7 |
| 9 | 2.27 | 42.9 | 0.439 | 0.0415 | 13.8 |
| 10 | 2.40 | 42.9 | 0.460 | 0.0410 | 15.3 |
| 11 | 2.53 | 42.8 | 0.499 | 0.0470 | 14.7 |
| 12 | 2.68 | 42.7 | 0.483 | 0.0582 | 12.0 |
| 13 | 2.85 | 42.7 | 0.409 | 0.0689 | 7.1 |
| 14 | 3.02 | 42.6 | 0.310 | 0.1148 | 2.7 |
| 15 | 3.25 | 42.4 | 0.386 | 0.0797 | 5.6 |
| 16 | 3.46 | 42.3 | 0.459 | 0.0785 | 6.8 |
| 17 | 3.60 | 42.2 | 0.374 | 0.0792 | 4.9 |
| 18 | 3.80 | 42.1 | 0.467 | 0.0918 | 7.2 |
| 19 | 3.98 | 42.0 | 0.519 | 0.0987 | 8.6 |
| 20 | 4.20 | 41.8 | 0.412 | 0.1044 | 4.4 |
| 21 | 4.40 | 41.7 | 0.375 | 0.1213 | 3.0 |
| 22 | 5.21 | 41.0 | 0.560 | 0.1869 | 4.5 |
| 23 | 5.48 | 40.7 | 0.418 | 0.2488 | 2.2 |
| 24 | 5.91 | 40.3 | 0.841 | 0.3472 | 5.1 |
| 25 | 6.46 | 39.7 | 0.774 | 0.2103 | 7.1 |
| 26 | 6.95 | 39.2 | 0.703 | 0.3162 | 3.8 |
| 27 | 7.25 | 38.8 | 0.359 | 0.2841 | 1.2 |
| 28 | 7.52 | 38.5 | 0.437 | 0.2590 | 2.0 |
| 29 | 7.88 | 38.1 | 0.583 | 0.2412 | 3.7 |
| 30 | 8.23 | 37.6 | 0.729 | 0.3411 | 4.8 |
| 31 | 8.68 | 37.1 | 0.643 | 0.4972 | 2.1 |
| 32 | 9.21 | 36.3 | 0.701 | 0.6517 | 1.9 |
| 33 | 9.77 | 35.5 | 0.451 | 0.2809 | 1.9 |
| 34 | 10.45 | 34.6 | 0.702 | 0.2930 | 4.8 |
| 35 | 10.89 | 33.9 | 0.832 | 0.3497 | 4.8 |
| 36 | 11.35 | 33.2 | 1.222 | 0.3579 | 9.3 |
| 37 | 12.04 | 32.2 | 0.491 | 0.3398 | 2.2 |
| 38 | 12.59 | 31.3 | 0.824 | 0.4255 | 4.1 |
| 39 | 13.21 | 30.3 | 0.788 | 0.4303 | 2.7 |
| 40 | 13.91 | 29.2 | 0.896 | 0.5034 | 3.0 |
| 41 | 15.18 | 27.1 | 1.997 | 0.3952 | 18.2 |
| 42 | 16.14 | 25.6 | 1.440 | 0.4479 | 9.6 |
| 43 | 17.49 | 23.5 | 0.936 | 0.2877 | 4.4 |
| 44 | 18.31 | 22.2 | 1.641 | 0.5000 | 8.9 |
| 45 | 20.01 | 19.7 | 0.575 | 0.3373 | 1.4 |

The heat capacity comes to 1.70 MJ/(m³ K), and the last column to 0.976 W/(m K). The mean mode moves at 0.63 km/s and has a width of 0.20 THz, against a mean spacing between branches of 20.40/45 = 0.45 THz. Weighted by the particle conductivity, the median speed is 1.81 km/s, the median lifetime 9.4 ps and the median mean free path 17 nm.

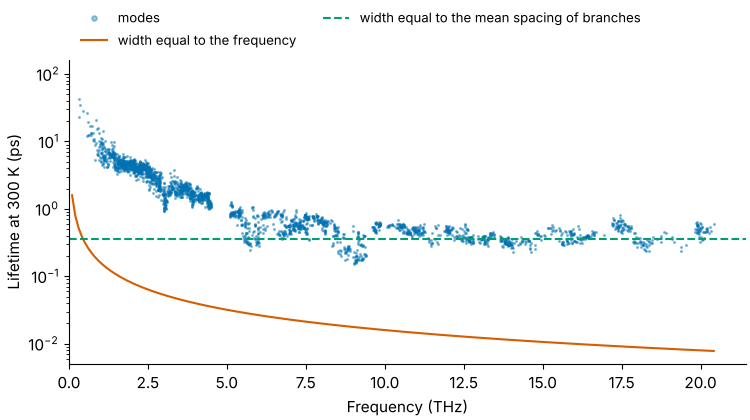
The lifetimes at 300 K of 2,500 modes of S5, picked at random from the mesh's distinct wave vectors. Modes below the dashed line overlap their neighbours, as do some above it where branches crowd. Below the solid line a mode would hardly oscillate, and none of those drawn lies there.

#### The conductivity

Conductivities are in W/(m K). x, y and z are the Cartesian axes in which the conventional cell's unit vectors are a = (1.000, 0.000, 0.000), b = (0.062, 0.998, 0.000), c = (0.335, 0.298, 0.894).

| T (K) | xx | yy | zz | yz | xz | xy | Mean as particles | Mean between branches | Mean in total | Width ÷ frequency, capped at 100%, mean by heat capacity |
| --- | --- | --- | --- | --- | --- | --- | --- | --- | --- | --- |
| 50 | 10.023 | 4.891 | 4.910 | 0.513 | −0.206 | 0.010 | 6.597 | 0.011 | 6.608 | 0.3% |
| 100 | 4.606 | 2.111 | 2.203 | 0.241 | −0.094 | 0.007 | 2.929 | 0.045 | 2.973 | 0.8% |
| 150 | 3.125 | 1.397 | 1.478 | 0.165 | −0.067 | 0.004 | 1.915 | 0.086 | 2.000 | 1.3% |
| 200 | 2.455 | 1.083 | 1.153 | 0.130 | −0.053 | 0.002 | 1.441 | 0.123 | 1.564 | 1.9% |
| 300 | 1.815 | 0.795 | 0.854 | 0.095 | −0.041 | 0.001 | 0.976 | 0.178 | 1.155 | 2.9% |
| 400 | 1.496 | 0.660 | 0.713 | 0.079 | −0.035 | −0.001 | 0.741 | 0.216 | 0.956 | 3.9% |
| 500 | 1.302 | 0.581 | 0.632 | 0.069 | −0.031 | −0.002 | 0.597 | 0.242 | 0.839 | 4.9% |
| 600 | 1.171 | 0.531 | 0.580 | 0.063 | −0.028 | −0.003 | 0.500 | 0.261 | 0.761 | 5.9% |
| 750 | 1.038 | 0.483 | 0.531 | 0.056 | −0.025 | −0.003 | 0.401 | 0.282 | 0.684 | 7.4% |
| 900 | 0.947 | 0.454 | 0.500 | 0.052 | −0.023 | −0.004 | 0.335 | 0.298 | 0.633 | 8.8% |

At 300 K the principal values are 0.724, 0.923 and 1.82, and the terms between branches give 15% of the mean. From 300 to 600 K the mean goes as T to the power −0.60, where particles with a classical heat capacity would give −1. The value at 50 K hangs on few modes, and is the least sure.

With the heat capacity C, the mean conductivity gives the diffusivity κ/C, which sets how fast a change of temperature spreads, and the effusivity √(κC), which sets how much heat a surface takes up.

| T (K) | κ (W/(m K)) | C (MJ/(m³ K)) | Diffusivity (mm²/s) | Effusivity (W √s/(m² K)) |
| --- | --- | --- | --- | --- |
| 100 | 2.97 | 1.03 | 2.88 | 1750 |
| 300 | 1.15 | 1.70 | 0.679 | 1400 |
| 600 | 0.761 | 1.88 | 0.405 | 1200 |

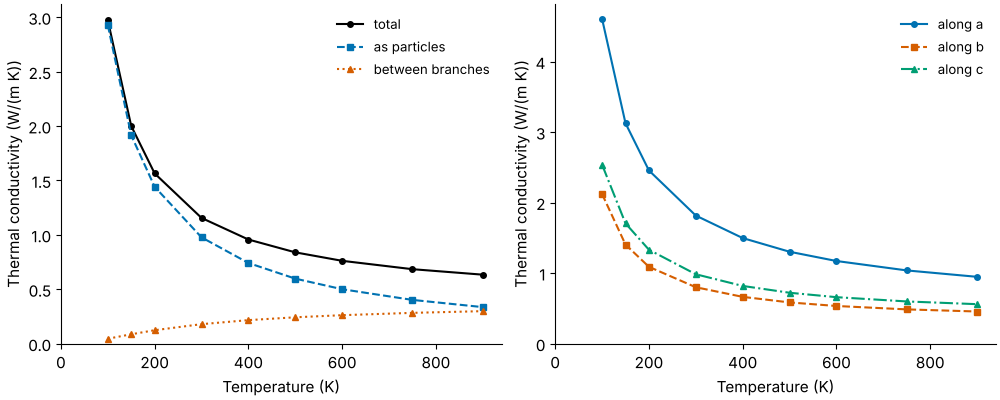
The lattice's thermal conductivity of S5, from the first run (on a mesh, with Lorentzian lines), as the mean over directions with its two parts (left), and in total along the conventional cell's axes (right).

#### Which phonons carry it

| Frequency (THz) | Particle conductivity at 300 K (mW/(m K)) |
| --- | --- |
| 0.00 to 1.02 | 469.4 |
| 1.02 to 2.04 | 270.2 |
| 2.04 to 3.06 | 82.5 |
| 3.06 to 4.08 | 32.5 |
| 4.08 to 5.11 | 8.5 |
| 5.11 to 6.13 | 10.6 |
| 6.13 to 7.15 | 11.8 |
| 7.15 to 8.17 | 9.3 |
| 8.17 to 9.19 | 5.3 |
| 9.19 to 10.21 | 4.0 |
| 10.21 to 11.23 | 10.8 |
| 11.23 to 12.25 | 9.3 |
| 12.25 to 13.27 | 5.8 |
| 13.27 to 14.29 | 3.8 |
| 14.29 to 15.32 | 11.0 |
| 15.32 to 16.34 | 14.6 |
| 16.34 to 17.36 | 3.0 |
| 17.36 to 18.38 | 7.2 |
| 18.38 to 19.40 | 5.5 |
| 19.40 to 20.42 | 1.4 |

| Mean free path up to (nm) | Share of the particle conductivity |
| --- | --- |
| 0.24 | 0.6% |
| 0.48 | 3.7% |
| 0.96 | 10.9% |
| 1.9 | 19.7% |
| 3.9 | 28.9% |
| 7.7 | 36.2% |
| 15 | 46.8% |
| 31 | 69.1% |
| 62 | 85.6% |
| 124 | 96.8% |

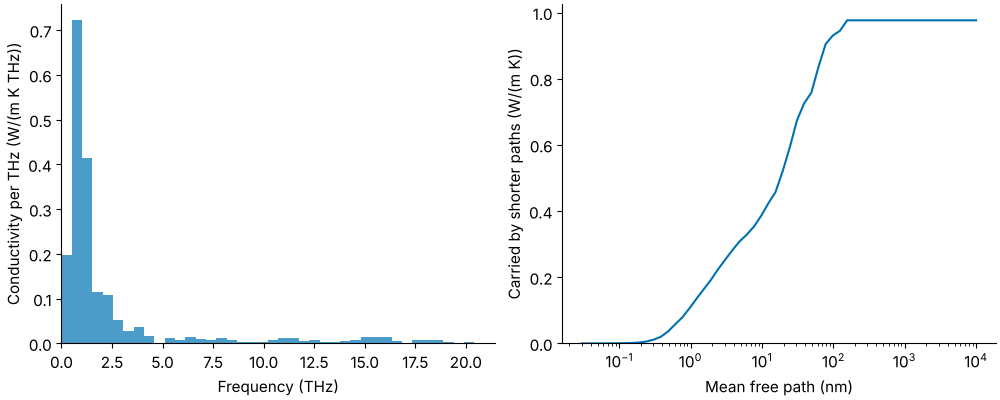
Which phonons of S5 carry the particle part of the conductivity at 300 K, by frequency (left) and accumulated over mean free path (right). Half of it comes from under 1.0 THz, and half from paths shorter than 17 nm.

Walls a distance L apart add a rate of about v/L to each mode. This is the mean conductivity with them, taking the terms between branches as unchanged, beside that of an isotopically pure crystal.

| T (K) | Large crystal | L = 10 nm | L = 30 nm | L = 100 nm | L = 1,000 nm | No isotopes |
| --- | --- | --- | --- | --- | --- | --- |
| 100 | 2.97 | 0.715 | 1.18 | 1.80 | 2.71 | 3.02 |
| 300 | 1.15 | 0.632 | 0.808 | 0.980 | 1.13 | 1.16 |
| 600 | 0.761 | 0.559 | 0.643 | 0.710 | 0.754 | 0.762 |

#### Convergence

At 300 K, as means over directions in W/(m K):

| Run | Wave vectors | Range of the constants (Å) | As particles | Between branches | Total |
| --- | --- | --- | --- | --- | --- |
| Main | 490 | 6.07 | 0.976 | 0.178 | 1.155 |
| Coarser mesh | 175 | 6.07 | 0.879 | 0.174 | 1.053 |
| Coarser mesh and shorter range | 175 | 4.97 | 1.086 | 0.169 | 1.256 |

The runs' differences give an error bar on the mean at 300 K. Where the finer mesh gives more, what a mesh misses is taken to go as its spacing.

| Source | Arithmetic | Change (W/(m K)) |
| --- | --- | --- |
| Mesh, carried on to an endless one | (1.155 − 1.053)/(∛(490/175) − 1) | 0.249 |
| Range of the constants | 1.256 − 1.053 | 0.203 |

The root of the sum of their squares is 0.321 W/(m K).

A finite mesh misses the longest sound waves, and relaxation times treat collisions that keep the crystal momentum as if they resisted the flow. Both tend to make the value too low, and leaving out four-phonon scattering and defects makes it too high.

### The polymorph's values

At 300 K the mean is 1.2 ± 0.3 W/(m K). That bar is the mean's alone, and covers the mesh and the range of the third-order constants, but those constants weren't tested against DFT for S5. It doesn't cover the harmonic supercell's size, four-phonon scattering, the shift of frequencies with temperature or defects, which may matter more.

At 300 K S5 conducts 1.82, 0.799 and 0.983 W/(m K) along its conventional axes a, b and c. Half of its particle part comes from mean free paths under 17 nm, and grains of 30 nm would bring the mean down to 0.808 W/(m K).

In S5 a shorter range for the third-order constants changes the value by 19%, so it isn't converged in that range. No separate long-range electric term is added to the phonons, so the splitting of longitudinal from transverse optical modes is missing at Γ and rough near it. The values are for a perfect crystal, and assume that the phase survives at each temperature.



## Inelastic neutron scattering of polymorph S5

The phonons here are calculated in the learned interatomic potential that was used for the structure search.

A neutron that creates a phonon loses that phonon's energy, so the scattering at each momentum transfer Q maps the spectrum. For one mode of angular frequency ω and eigenvector e, the strength is |Σ b·exp(−Q·U·Q/2)·(Q·e)/√m|²·(n + 1)·ħ/(2ω). Σ runs over the primitive cell's N atoms, b is the natural element's coherent scattering length in pymatgen's table, U the atom's mean square displacement, m its mass and n the mode's occupation. The dynamical matrix is taken at Q with the atoms' positions in its phases, so e already holds the phase factor through which the atoms interfere. S(Q, E) is the sum of the strengths in an energy bin, averaged over the directions of Q, and divided by N and by the bin's width. Modes under 0.1 THz are left out.

### Polymorph S5

The phonons are the learned potential's, from a supercell of 1950 atoms. In each of 40 shells of Q, 0.25 1/Å thick, 100 vectors were drawn at random. The table gives S(Q, E) in thousandths of fm² per meV and atom, averaged over ranges of Q in 1/Å. Empty rows are skipped. Below the optical modes the scattering comes from few of the vectors, and is the least sure. Warming fills the low modes, but its thermal factor also weakens every one-phonon line, so the warm spectrum can lie under the cold one at high energies.

| Energy (meV) | 20 K, Q 0 to 2 | 20 K, Q 2 to 4 | 20 K, Q 4 to 6 | 20 K, Q 6 to 8 | 20 K, Q 8 to 10 | 300 K, Q 2 to 10 |
| --- | --- | --- | --- | --- | --- | --- |
| 0.0 to 2.2 | 0.4 | 4.2 | 25.6 | 40.8 | 40.5 | 178.4 |
| 2.2 to 4.4 | 1.8 | 27.6 | 63.7 | 107.0 | 173.4 | 365.3 |
| 4.4 to 6.6 | 2.9 | 33.1 | 75.4 | 160.8 | 229.2 | 338.5 |
| 6.6 to 8.8 | 4.0 | 40.4 | 95.2 | 187.5 | 282.2 | 315.6 |
| 8.8 to 11.0 | 3.1 | 27.8 | 66.4 | 132.3 | 194.3 | 185.9 |
| 11.0 to 13.2 | 2.1 | 22.8 | 49.2 | 100.4 | 151.8 | 127.8 |
| 13.2 to 15.4 | 1.8 | 19.8 | 45.1 | 89.9 | 133.8 | 101.9 |
| 15.4 to 17.6 | 1.7 | 18.1 | 42.2 | 81.1 | 121.4 | 85.1 |
| 17.6 to 19.8 | 0.6 | 7.9 | 17.5 | 34.4 | 49.5 | 32.9 |
| 19.8 to 21.9 | 0.5 | 6.5 | 15.2 | 30.0 | 42.9 | 25.4 |
| 21.9 to 24.1 | 1.4 | 12.1 | 29.1 | 55.4 | 81.6 | 44.2 |
| 24.1 to 26.3 | 1.0 | 7.1 | 19.6 | 33.4 | 48.6 | 24.9 |
| 26.3 to 28.5 | 1.0 | 6.2 | 15.7 | 28.5 | 42.5 | 21.2 |
| 28.5 to 30.7 | 1.3 | 10.1 | 26.7 | 48.6 | 72.7 | 35.8 |
| 30.7 to 32.9 | 1.4 | 11.4 | 28.1 | 51.0 | 74.2 | 36.3 |
| 32.9 to 35.1 | 1.4 | 11.3 | 29.6 | 50.8 | 74.5 | 35.0 |
| 35.1 to 37.3 | 1.3 | 9.5 | 25.1 | 42.0 | 60.0 | 28.9 |
| 37.3 to 39.5 | 1.2 | 8.9 | 22.5 | 39.8 | 60.3 | 26.9 |
| 39.5 to 41.7 | 1.2 | 8.7 | 25.0 | 41.6 | 55.1 | 26.9 |
| 41.7 to 43.9 | 1.3 | 6.8 | 18.2 | 32.5 | 45.7 | 20.3 |
| 43.9 to 46.1 | 1.6 | 10.3 | 27.7 | 48.8 | 71.3 | 30.8 |
| 46.1 to 48.3 | 0.7 | 3.9 | 12.0 | 20.8 | 30.9 | 13.0 |
| 48.3 to 50.5 | 1.4 | 8.3 | 20.6 | 36.2 | 55.2 | 22.0 |
| 50.5 to 52.7 | 1.0 | 6.4 | 16.8 | 28.8 | 40.4 | 17.0 |
| 52.7 to 54.9 | 0.9 | 5.5 | 14.6 | 23.6 | 38.5 | 14.5 |
| 54.9 to 57.1 | 0.9 | 4.2 | 9.3 | 18.4 | 27.1 | 10.6 |
| 57.1 to 59.3 | 0.8 | 4.6 | 12.7 | 20.6 | 31.5 | 12.6 |
| 59.3 to 61.4 | 0.3 | 2.4 | 5.8 | 10.1 | 17.2 | 6.5 |
| 61.4 to 63.6 | 0.1 | 1.4 | 4.1 | 7.3 | 10.3 | 4.2 |
| 63.6 to 65.8 | 0.6 | 3.2 | 9.2 | 15.5 | 27.2 | 9.9 |
| 65.8 to 68.0 | 0.5 | 3.2 | 8.7 | 15.9 | 22.2 | 9.0 |
| 68.0 to 70.2 | 0.2 | 1.1 | 3.0 | 5.3 | 6.5 | 2.9 |
| 70.2 to 72.4 | 0.6 | 3.1 | 7.3 | 15.4 | 20.5 | 8.1 |
| 72.4 to 74.6 | 0.6 | 3.2 | 9.9 | 15.2 | 22.0 | 8.9 |
| 74.6 to 76.8 | 0.7 | 3.2 | 8.6 | 13.9 | 19.5 | 8.0 |
| 76.8 to 79.0 | 0.2 | 0.6 | 2.0 | 3.6 | 4.6 | 1.9 |
| 79.0 to 81.2 | 0.0 | 0.2 | 0.4 | 0.5 | 1.7 | 0.5 |
| 81.2 to 83.4 | 0.9 | 3.9 | 10.2 | 17.3 | 27.1 | 9.3 |
| 83.4 to 85.6 | 0.2 | 0.7 | 1.6 | 2.9 | 4.5 | 1.5 |

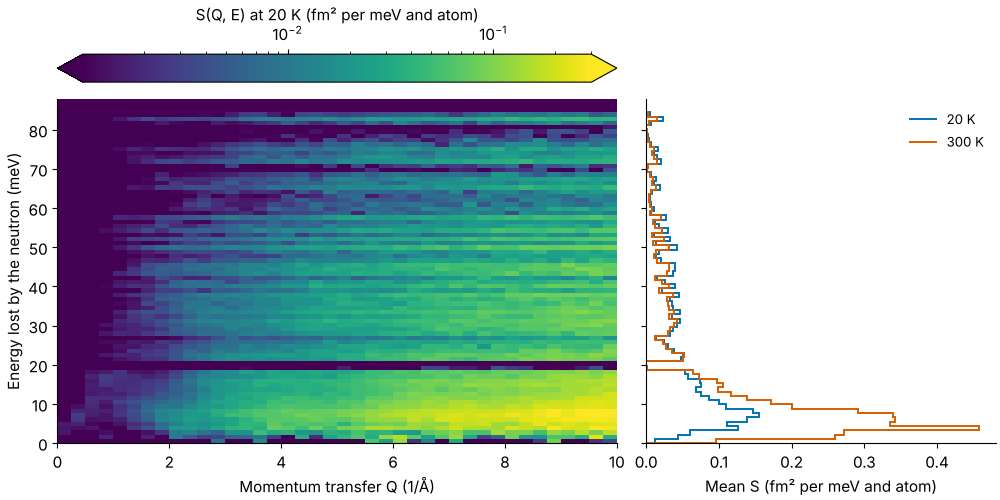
The coherent one-phonon scattering by a powder of S5 at 20 K (left, on a logarithmic scale), and its mean over Q from 2 to 10 1/Å at two temperatures (right). The speckle comes from sampling 100 vectors in each shell of Q.

These are the peaks of the mean spectrum at 20 K. A peak is a bin, 1.10 meV wide, that stands over three combined standard errors above the dip between it and any higher one. The search starts after the first bin that lies wholly above 0.1 THz, and at most the ten highest are listed.

| Energy (meV) | THz | S (fm² per meV and atom) | Standard error of S over ten batches of directions |
| --- | --- | --- | --- |
| 7.1 | 1.72 | 0.1552 | ±0.0028 |
| 14.8 | 3.58 | 0.0760 | ±0.0012 |
| 22.5 | 5.44 | 0.0504 | ±0.0012 |
| 31.3 | 7.56 | 0.0466 | ±0.0008 |
| 33.5 | 8.09 | 0.0469 | ±0.0014 |
| 37.9 | 9.15 | 0.0446 | ±0.0004 |
| 40.1 | 9.68 | 0.0390 | ±0.0013 |
| 45.5 | 11.01 | 0.0396 | ±0.0011 |
| 49.9 | 12.07 | 0.0429 | ±0.0010 |
| 52.1 | 12.60 | 0.0332 | ±0.0007 |

### Limits

The bars cover the sampling alone. Incoherent scattering, absorption, scattering by several phonons and the modes' widths are left out, as is which Q and E an instrument can reach. No separate long-range electric term is added to the phonons, so the splitting of longitudinal from transverse optical modes is missing at Γ and rough near it.

## Powder patterns and thermal motion of polymorph S5

DFT here is VASP in r²SCAN+rVV10.

The phonons here are calculated in the learned interatomic potential that was used for the structure search.

A powder pattern is how a laboratory would recognise the phase. The lines' places follow from the cell by Bragg's law, λ = 2d sin θ, and their strengths from the structure factor F = Σ f·exp(−2π² g·U·g)·exp(2πi g·r), summed over the atoms. Here g is the reciprocal vector of length 1/d, r an atom's place, U its tensor of mean square displacements, and f its scattering strength. For X-rays f starts at the atomic number and falls with sin θ/λ, and for neutrons it's a fixed length, which doesn't grow with the atomic number. Both come from standard tables for neutral, natural atoms. The wavelength is set to λ = 1.5406 Å (copper Kα₁) throughout.

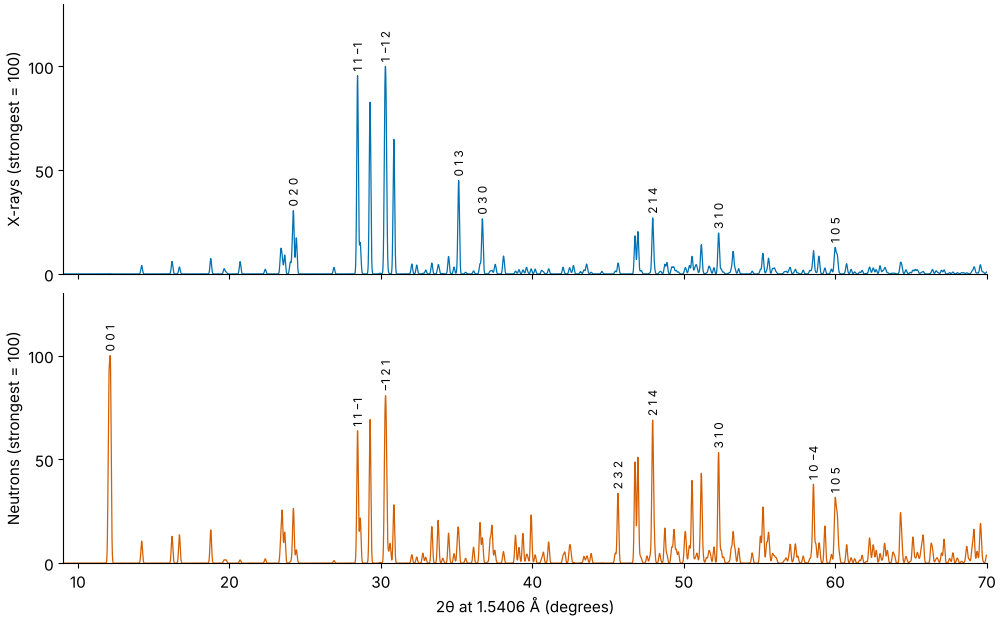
The calculated powder pattern of S5, for X-rays (top) and neutrons (bottom). Lines are given a full width of 0.12°, and some strong peaks are labelled, in the conventional cell of S5, by the reflection that adds the most at their top.

### Polymorph S5

DFT's static cell, in P1, has a = 5.788, b = 7.690 and c = 8.097 Å, with α = 71.7°, β = 70.3° and γ = 86.3°. The thermal strain comes from the learned potential's phonons in twelve strained cells. To first order it is the elastic compliance times Σ E·γ/V, where E is a mode's energy with its zero-point part, γ its Grüneisen tensor and V the volume. At 300 K that gives 0.34%, 0.65% and 0.46% along a, b and c. The cell then has a = 5.807, b = 7.739 and c = 8.134 Å, with α = 71.7°, β = 70.3° and γ = 86.4°, which is 1.5% larger in volume. The fractional coordinates are left as DFT's.

#### Thermal motion

An atom of mass m has U = Σ E·e·e*/(m·ω²), averaged over the mesh's wave vectors and summed over the branches, where E is a mode's energy with its zero-point part and e the atom's part of its eigenvector. These come from the learned potential's harmonic phonons, on a mesh of 12×10×10. A finite mesh misses a little of the longest waves' motion. At 300 K the distinct sites have the following, in Å², with B = 8π²U for the mean.

| Element and Wyckoff letter | x | y | z | Least U | Middle | Greatest | Mean U | B |
| --- | --- | --- | --- | --- | --- | --- | --- | --- |
| O a | 0.9944 | 0.7310 | 0.4682 | 0.0079 | 0.0113 | 0.0137 | 0.0110 | 0.87 |
| O a | 0.9500 | 0.3302 | 0.5855 | 0.0082 | 0.0120 | 0.0138 | 0.0113 | 0.90 |
| O a | 0.9323 | 0.5382 | 0.2309 | 0.0105 | 0.0128 | 0.0176 | 0.0136 | 1.08 |
| O a | 0.2369 | 0.6425 | 0.7700 | 0.0098 | 0.0114 | 0.0282 | 0.0165 | 1.30 |
| O a | 0.5168 | 0.7413 | 0.4081 | 0.0079 | 0.0118 | 0.0128 | 0.0108 | 0.85 |
| O a | 0.4573 | 0.3379 | 0.5595 | 0.0078 | 0.0118 | 0.0149 | 0.0115 | 0.91 |
| Ca a | 0.2793 | 0.5346 | 0.3550 | 0.0090 | 0.0103 | 0.0127 | 0.0107 | 0.84 |
| Ca a | 0.6305 | 0.5443 | 0.6585 | 0.0086 | 0.0112 | 0.0126 | 0.0108 | 0.85 |
| Sn a | 0.7929 | 0.2433 | 0.4286 | 0.0093 | 0.0094 | 0.0151 | 0.0113 | 0.89 |
| Sn a | 0.2158 | 0.8613 | 0.5515 | 0.0074 | 0.0092 | 0.0129 | 0.0098 | 0.78 |
| Sn a | 0.9792 | 0.4723 | 0.9851 | 0.0099 | 0.0107 | 0.0206 | 0.0137 | 1.09 |
| Sn a | 0.8706 | 0.8314 | 0.2316 | 0.0083 | 0.0099 | 0.0135 | 0.0106 | 0.84 |
| Sn a | 0.1455 | 0.1663 | 0.7463 | 0.0095 | 0.0105 | 0.0133 | 0.0111 | 0.88 |
| I a | 0.6110 | 0.8102 | 0.9132 | 0.0131 | 0.0157 | 0.0256 | 0.0182 | 1.43 |
| I a | 0.4050 | 0.2397 | 0.1054 | 0.0130 | 0.0169 | 0.0209 | 0.0170 | 1.34 |

| T (K) | Mean U of O | Mean U of Ca | Mean U of Sn | Mean U of I |
| --- | --- | --- | --- | --- |
| 0 | 0.0037 | 0.0025 | 0.0016 | 0.0022 |
| 100 | 0.0057 | 0.0043 | 0.0041 | 0.0061 |
| 200 | 0.0089 | 0.0074 | 0.0076 | 0.0118 |
| 300 | 0.0125 | 0.0107 | 0.0113 | 0.0176 |
| 400 | 0.0162 | 0.0141 | 0.0150 | 0.0233 |
| 600 | 0.0237 | 0.0210 | 0.0225 | 0.0350 |
| 900 | 0.0353 | 0.0313 | 0.0336 | 0.0524 |

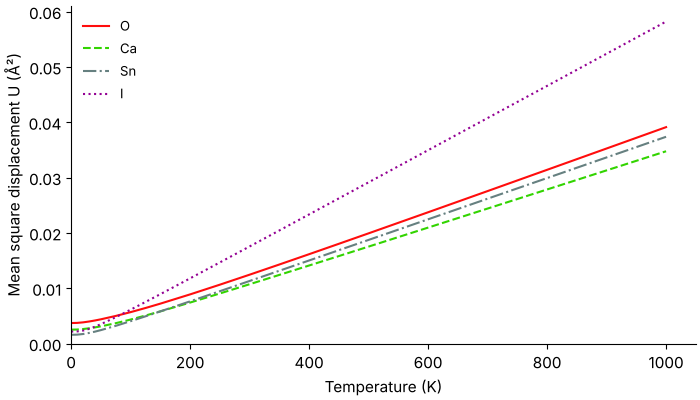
The harmonic mean square displacement along one direction in S5, averaged over directions and over each element's atoms. What remains at 0 K is zero-point motion.

#### The strongest X-ray line, worked through

For 1 1 −1, d = 3.1333 Å, so 2θ = 28.46° and sin θ/λ = 0.1596 per Å. Each element's sum is over its atoms in the calculated cell of 15, and holds their phases and thermal factors.

| Element | f (electrons) | Sum, real part | Imaginary part |
| --- | --- | --- | --- |
| O | 6.31 | 1.105 | 1.824 |
| Ca | 15.44 | −1.916 | 0.150 |
| Sn | 42.72 | −4.540 | −0.770 |
| I | 45.04 | −1.889 | −0.284 |

Adding f times each sum gives |F| = 303.3 electrons. The line's strength is |F|² times the number of equivalent reflections, 2, times the Lorentz and polarisation factor (1 + cos²2θ)/(sin²θ·cos θ) = 30.3. Neutrons have the same form without the factor 1 + cos²2θ.

#### Lines

From 2θ = 3.1° to 70°, 241 distinct reflections reach 1% of the strongest for X-rays or for neutrons. These are the 150 strongest. Reflections that overlap are listed apart.

| h k l | d (Å) | 2θ (°) | Equivalents | X-ray F (electrons) | X-ray strength (strongest = 100) | Neutron F (fm) | Neutron strength (strongest = 100) |
| --- | --- | --- | --- | --- | --- | --- | --- |
| 0 1 0 | 7.3399 | 12.05 | 2 | 4.2 | 0.1 | 19.7 | 90.5 |
| 0 0 1 | 7.2768 | 12.15 | 2 | 3.8 | 0.1 | 20.9 | 100.0 |
| 0 1 1 | 6.2270 | 14.21 | 2 | 30.5 | 4.3 | 8.5 | 12.2 |
| 1 0 0 | 5.4610 | 16.22 | 2 | 42.5 | 6.3 | 10.7 | 14.9 |
| 1 0 1 | 5.3029 | 16.70 | 2 | 32.6 | 3.5 | 11.4 | 15.8 |
| 1 1 1 | 4.7229 | 18.77 | 2 | 54.6 | 7.7 | 13.8 | 18.4 |
| 1 1 0 | 4.2851 | 20.71 | 2 | 54.3 | 6.2 | 4.7 | 1.8 |
| 1 0 −1 | 3.7994 | 23.39 | 2 | 82.4 | 11.2 | 13.4 | 11.3 |
| 0 2 1 | 3.7846 | 23.49 | 2 | 67.3 | 7.4 | 20.7 | 27.0 |
| 0 1 2 | 3.7586 | 23.65 | 2 | 76.9 | 9.5 | 16.6 | 17.1 |
| 1 1 2 | 3.7018 | 24.02 | 2 | 60.8 | 5.7 | 3.5 | 0.7 |
| −1 1 1 | 3.6808 | 24.16 | 2 | 78.7 | 9.5 | 7.8 | 3.6 |
| 0 2 0 | 3.6699 | 24.23 | 2 | 135.3 | 28.0 | 22.2 | 29.0 |
| 1 0 2 | 3.6427 | 24.42 | 2 | 102.2 | 15.7 | 9.4 | 5.1 |
| 1 1 −1 | 3.1333 | 28.46 | 2 | 303.3 | 100.0 | 41.1 | 73.4 |
| 1 −2 0 | 3.1152 | 28.63 | 2 | 97.3 | 10.2 | 16.6 | 11.8 |
| 0 2 2 | 3.1135 | 28.65 | 2 | 72.6 | 5.6 | 17.7 | 13.4 |
| 1 2 2 | 3.0470 | 29.29 | 2 | 291.1 | 86.7 | 44.1 | 79.8 |
| 1 −1 2 | 2.9505 | 30.27 | 2 | 281.5 | 75.5 | 40.1 | 62.3 |
| −1 2 1 | 2.9428 | 30.35 | 2 | 266.9 | 67.5 | 41.1 | 65.0 |
| 0 2 −1 | 2.9305 | 30.48 | 2 | 26.6 | 0.7 | 12.2 | 5.6 |
| 0 1 −2 | 2.9183 | 30.61 | 2 | 7.7 | 0.1 | 16.9 | 10.7 |
| 2 0 1 | 2.8952 | 30.86 | 2 | 272.4 | 67.8 | 29.5 | 32.4 |
| 1 −2 1 | 2.7908 | 32.04 | 2 | 77.2 | 5.0 | 11.6 | 4.7 |
| 2 1 1 | 2.7636 | 32.37 | 2 | 73.7 | 4.5 | 9.9 | 3.4 |
| 2 0 0 | 2.7305 | 32.77 | 2 | 22.0 | 0.4 | 12.9 | 5.5 |
| 1 1 3 | 2.6833 | 33.37 | 2 | 84.5 | 5.5 | 25.1 | 20.3 |
| 2 1 2 | 2.6516 | 33.78 | 2 | 20.0 | 0.3 | 11.8 | 4.4 |
| 2 0 2 | 2.6514 | 33.78 | 2 | 68.6 | 3.5 | 24.5 | 18.9 |
| 2 −1 0 | 2.5997 | 34.47 | 2 | 110.7 | 8.8 | 23.4 | 16.6 |
| 0 3 1 | 2.5737 | 34.83 | 2 | 69.8 | 3.4 | 13.3 | 5.2 |
| 1 0 3 | 2.5571 | 35.06 | 2 | 41.3 | 1.2 | 20.5 | 12.4 |
| 0 1 3 | 2.5519 | 35.14 | 2 | 260.1 | 46.7 | 21.7 | 13.7 |
| 1 2 3 | 2.4848 | 36.12 | 2 | 48.5 | 1.5 | 17.8 | 8.8 |
| −1 2 2 | 2.4569 | 36.54 | 2 | 88.2 | 4.9 | 28.7 | 22.4 |
| 0 3 0 | 2.4466 | 36.70 | 2 | 210.5 | 27.8 | 22.7 | 13.9 |
| 1 2 −1 | 2.4143 | 37.21 | 2 | 47.9 | 1.4 | 21.8 | 12.5 |
| 0 3 2 | 2.4067 | 37.33 | 2 | 54.5 | 1.8 | 27.8 | 20.2 |
| 0 2 3 | 2.3955 | 37.52 | 2 | 56.1 | 1.9 | 15.7 | 6.4 |
| 1 3 1 | 2.3922 | 37.57 | 2 | 77.3 | 3.6 | 7.1 | 1.3 |
| 2 2 1 | 2.3590 | 38.12 | 2 | 93.8 | 5.1 | 9.1 | 2.1 |
| 2 0 −1 | 2.3142 | 38.88 | 2 | 41.8 | 1.0 | 24.7 | 14.8 |
| −2 1 1 | 2.3009 | 39.12 | 2 | 63.0 | 2.2 | 19.0 | 8.7 |
| 2 1 3 | 2.2865 | 39.38 | 2 | 42.8 | 1.0 | 26.1 | 16.2 |
| 1 −3 0 | 2.2734 | 39.61 | 2 | 77.1 | 3.1 | 13.0 | 4.0 |
| 0 2 −2 | 2.2564 | 39.92 | 2 | 69.9 | 2.5 | 34.0 | 26.8 |
| 2 −2 0 | 2.2422 | 40.19 | 2 | 69.2 | 2.5 | 14.2 | 4.6 |
| 1 −1 3 | 2.2135 | 40.73 | 2 | 46.1 | 1.1 | 16.4 | 6.0 |
| 2 −2 1 | 2.1958 | 41.07 | 2 | 63.8 | 2.0 | 22.0 | 10.6 |
| 2 2 3 | 2.1481 | 42.03 | 2 | 84.8 | 3.3 | 13.6 | 3.9 |
| 2 2 0 | 2.1426 | 42.14 | 2 | 19.5 | 0.2 | 16.7 | 5.9 |
| 0 3 −1 | 2.1276 | 42.45 | 2 | 80.7 | 3.0 | 19.1 | 7.6 |
| 2 1 −1 | 2.1239 | 42.53 | 2 | 35.7 | 0.6 | 17.1 | 6.0 |
| 0 1 −3 | 2.1152 | 42.71 | 2 | 97.1 | 4.2 | 5.0 | 0.5 |
| 1 −3 1 | 2.0829 | 43.41 | 2 | 67.9 | 2.0 | 13.6 | 3.7 |
| 0 3 3 | 2.0757 | 43.57 | 2 | 98.3 | 4.1 | 10.8 | 2.3 |
| −1 1 3 | 2.0616 | 43.88 | 2 | 45.1 | 0.9 | 16.5 | 5.4 |
| 2 −1 3 | 1.9930 | 45.47 | 2 | 61.9 | 1.5 | 17.2 | 5.4 |
| 2 3 2 | 1.9859 | 45.64 | 2 | 62.8 | 1.5 | 33.7 | 20.8 |
| 2 −2 2 | 1.9855 | 45.66 | 2 | 78.7 | 2.4 | 29.7 | 16.2 |
| 2 3 1 | 1.9404 | 46.78 | 2 | 229.3 | 19.2 | 56.5 | 56.1 |
| −2 1 2 | 1.9331 | 46.97 | 2 | 242.2 | 21.2 | 57.9 | 58.6 |
| 0 1 4 | 1.9101 | 47.57 | 2 | 6.8 | 0.0 | 15.3 | 4.0 |
| 2 1 4 | 1.8962 | 47.94 | 2 | 246.3 | 20.9 | 63.1 | 67.1 |
| 1 3 −1 | 1.8952 | 47.96 | 2 | 131.2 | 5.9 | 22.3 | 8.4 |
| 3 1 2 | 1.8948 | 47.98 | 2 | 73.5 | 1.9 | 14.5 | 3.6 |
| 0 4 2 | 1.8923 | 48.04 | 2 | 82.4 | 2.3 | 18.4 | 5.7 |
| 2 3 3 | 1.8922 | 48.04 | 2 | 41.7 | 0.6 | 20.0 | 6.7 |
| 0 2 4 | 1.8793 | 48.40 | 2 | 47.9 | 0.8 | 17.8 | 5.2 |
| 2 −3 0 | 1.8667 | 48.74 | 2 | 119.4 | 4.7 | 34.4 | 19.4 |
| 1 4 2 | 1.8616 | 48.89 | 2 | 130.9 | 5.7 | 16.8 | 4.6 |
| 2 2 4 | 1.8509 | 49.19 | 2 | 78.9 | 2.0 | 18.3 | 5.4 |
| 1 −2 3 | 1.8493 | 49.23 | 2 | 71.4 | 1.7 | 16.0 | 4.1 |
| 2 2 −1 | 1.8451 | 49.35 | 2 | 89.1 | 2.6 | 33.4 | 17.9 |
| 1 4 1 | 1.8400 | 49.50 | 2 | 68.6 | 1.5 | 18.7 | 5.6 |
| 0 4 0 | 1.8350 | 49.64 | 2 | 56.3 | 1.0 | 19.7 | 6.2 |
| 3 0 0 | 1.8203 | 50.07 | 2 | 57.7 | 1.0 | 23.7 | 8.8 |
| 1 3 4 | 1.8181 | 50.14 | 2 | 70.3 | 1.5 | 23.6 | 8.7 |
| 1 −3 2 | 1.8099 | 50.38 | 2 | 109.4 | 3.7 | 22.2 | 7.6 |
| 2 −3 1 | 1.8044 | 50.54 | 2 | 170.2 | 8.9 | 54.6 | 45.9 |
| 3 −1 0 | 1.7867 | 51.08 | 2 | 67.6 | 1.4 | 20.1 | 6.1 |
| 0 2 −3 | 1.7841 | 51.16 | 2 | 219.0 | 14.3 | 56.1 | 47.6 |
| 3 0 3 | 1.7676 | 51.67 | 2 | 95.0 | 2.6 | 17.3 | 4.4 |
| 1 −4 0 | 1.7649 | 51.76 | 2 | 79.6 | 1.8 | 16.5 | 4.0 |
| 2 1 −2 | 1.7576 | 51.99 | 2 | 104.5 | 3.1 | 24.6 | 8.9 |
| 0 4 3 | 1.7486 | 52.28 | 2 | 166.1 | 7.8 | 46.1 | 31.1 |
| 3 1 0 | 1.7476 | 52.31 | 2 | 220.7 | 13.8 | 48.1 | 33.7 |
| 0 3 4 | 1.7426 | 52.47 | 2 | 93.3 | 2.4 | 22.1 | 7.1 |
| −1 4 2 | 1.7225 | 53.13 | 2 | 81.8 | 1.8 | 23.4 | 7.8 |
| 3 2 3 | 1.7187 | 53.26 | 2 | 200.3 | 10.9 | 34.4 | 16.8 |
| 1 4 0 | 1.7150 | 53.38 | 2 | 94.9 | 2.4 | 22.5 | 7.1 |
| 2 3 4 | 1.7080 | 53.62 | 2 | 100.3 | 2.7 | 24.4 | 8.4 |
| 3 −2 1 | 1.6820 | 54.51 | 2 | 74.0 | 1.4 | 20.4 | 5.7 |
| −2 3 2 | 1.6667 | 55.06 | 2 | 95.0 | 2.3 | 33.2 | 14.8 |
| 3 −2 0 | 1.6624 | 55.21 | 2 | 155.3 | 6.0 | 26.6 | 9.4 |
| 2 −1 4 | 1.6623 | 55.21 | 2 | 107.6 | 2.9 | 30.6 | 12.5 |
| 0 4 −1 | 1.6609 | 55.26 | 2 | 96.2 | 2.3 | 31.5 | 13.2 |
| 2 4 2 | 1.6554 | 55.46 | 2 | 37.7 | 0.4 | 20.6 | 5.6 |
| 2 −3 2 | 1.6551 | 55.47 | 2 | 68.2 | 1.2 | 19.8 | 5.2 |
| 3 −1 3 | 1.6518 | 55.59 | 2 | 177.2 | 7.7 | 34.3 | 15.5 |
| 1 −4 1 | 1.6446 | 55.86 | 2 | 103.3 | 2.6 | 19.8 | 5.1 |
| −2 1 3 | 1.6136 | 57.03 | 2 | 57.4 | 0.8 | 26.2 | 8.7 |
| 1 4 4 | 1.6050 | 57.36 | 2 | 99.6 | 2.3 | 28.4 | 10.1 |
| 3 2 0 | 1.6008 | 57.53 | 2 | 50.0 | 0.6 | 17.5 | 3.9 |
| 3 3 2 | 1.5919 | 57.88 | 2 | 92.2 | 1.9 | 17.9 | 4.0 |
| 2 1 5 | 1.5758 | 58.53 | 2 | 22.8 | 0.1 | 22.6 | 6.2 |
| 1 0 −4 | 1.5750 | 58.56 | 2 | 220.1 | 10.6 | 54.0 | 35.5 |
| 2 2 5 | 1.5717 | 58.70 | 2 | 40.5 | 0.4 | 21.5 | 5.6 |
| 2 0 −3 | 1.5709 | 58.73 | 2 | 44.0 | 0.4 | 20.9 | 5.3 |
| 2 2 −2 | 1.5667 | 58.90 | 2 | 185.1 | 7.4 | 21.5 | 5.6 |
| −3 2 1 | 1.5656 | 58.95 | 2 | 95.2 | 2.0 | 21.8 | 5.7 |
| 0 4 4 | 1.5568 | 59.31 | 2 | 107.4 | 2.5 | 39.6 | 18.8 |
| 1 3 5 | 1.5418 | 59.95 | 2 | 174.6 | 6.3 | 36.8 | 15.9 |
| 1 0 5 | 1.5405 | 60.00 | 2 | 199.1 | 8.2 | 43.8 | 22.6 |
| 1 4 −1 | 1.5387 | 60.08 | 2 | 146.4 | 4.4 | 35.5 | 14.8 |
| −1 3 4 | 1.5372 | 60.15 | 2 | 162.1 | 5.4 | 35.9 | 15.1 |
| 0 5 1 | 1.5346 | 60.26 | 2 | 38.6 | 0.3 | 20.2 | 4.8 |
| 2 4 4 | 1.5235 | 60.74 | 2 | 148.2 | 4.4 | 24.4 | 6.9 |
| 2 4 0 | 1.4906 | 62.23 | 2 | 86.0 | 1.4 | 24.2 | 6.5 |
| 3 −3 1 | 1.4893 | 62.29 | 2 | 97.7 | 1.8 | 26.6 | 7.9 |
| −2 3 3 | 1.4855 | 62.47 | 2 | 81.8 | 1.3 | 21.8 | 5.3 |
| 1 5 3 | 1.4842 | 62.53 | 2 | 99.4 | 1.9 | 23.7 | 6.2 |
| 1 −4 2 | 1.4806 | 62.70 | 2 | 107.5 | 2.2 | 25.3 | 7.0 |
| 2 −2 4 | 1.4752 | 62.95 | 2 | 142.9 | 3.8 | 18.4 | 3.7 |
| 2 1 −3 | 1.4689 | 63.26 | 2 | 63.3 | 0.7 | 25.7 | 7.2 |
| 0 4 −2 | 1.4652 | 63.43 | 2 | 50.1 | 0.5 | 25.1 | 6.8 |
| 1 1 −4 | 1.4576 | 63.80 | 2 | 42.2 | 0.3 | 23.0 | 5.7 |
| 0 0 5 | 1.4554 | 63.91 | 2 | 43.1 | 0.3 | 18.8 | 3.8 |
| 4 0 2 | 1.4476 | 64.30 | 2 | 168.1 | 5.0 | 49.4 | 25.9 |
| −1 5 2 | 1.4458 | 64.39 | 2 | 122.2 | 2.7 | 26.6 | 7.5 |
| 4 0 1 | 1.4315 | 65.11 | 2 | 85.0 | 1.3 | 29.6 | 9.1 |
| 3 1 5 | 1.4308 | 65.14 | 2 | 67.1 | 0.8 | 24.5 | 6.2 |
| 3 −3 2 | 1.4258 | 65.40 | 2 | 99.6 | 1.7 | 21.4 | 4.7 |
| 1 −1 5 | 1.4201 | 65.70 | 2 | 63.1 | 0.7 | 27.7 | 7.9 |
| 4 1 3 | 1.4181 | 65.80 | 2 | 82.7 | 1.2 | 37.6 | 14.5 |
| 4 0 3 | 1.4083 | 66.32 | 2 | 19.2 | 0.1 | 25.8 | 6.8 |
| 3 4 3 | 1.4064 | 66.42 | 2 | 113.6 | 2.1 | 25.8 | 6.7 |
| 2 −4 2 | 1.3954 | 67.01 | 2 | 103.4 | 1.7 | 22.1 | 4.9 |
| 2 5 3 | 1.3924 | 67.18 | 2 | 111.7 | 2.0 | 36.5 | 13.3 |
| 4 2 2 | 1.3818 | 67.76 | 2 | 78.3 | 1.0 | 24.2 | 5.8 |
| 0 4 5 | 1.3659 | 68.66 | 2 | 35.8 | 0.2 | 24.3 | 5.7 |
| 4 0 0 | 1.3652 | 68.70 | 2 | 50.3 | 0.4 | 21.1 | 4.3 |
| 0 5 −1 | 1.3593 | 69.04 | 2 | 85.2 | 1.1 | 26.9 | 7.0 |
| −2 2 4 | 1.3575 | 69.14 | 2 | 81.4 | 1.0 | 29.8 | 8.5 |
| −1 2 5 | 1.3572 | 69.16 | 2 | 88.2 | 1.2 | 28.8 | 7.9 |
| 4 −1 0 | 1.3538 | 69.36 | 2 | 58.8 | 0.5 | 26.1 | 6.5 |
| 4 −1 3 | 1.3505 | 69.55 | 2 | 91.4 | 1.3 | 20.9 | 4.2 |
| 2 5 1 | 1.3500 | 69.58 | 2 | 128.0 | 2.5 | 32.5 | 10.1 |
| 0 1 −5 | 1.3497 | 69.60 | 2 | 37.0 | 0.2 | 21.7 | 4.5 |
| −3 3 2 | 1.3432 | 69.99 | 2 | 81.8 | 1.0 | 21.9 | 4.5 |

### Limits

Texture, absorption, anomalous scattering and diffuse scattering are left out. No separate long-range electric term is added to the phonons, so the splitting of longitudinal from transverse optical modes is missing at Γ and rough near it.

## Local structure and the atoms' vibrations of polymorph S5

The phonons here are calculated in the learned interatomic potential that was used for the structure search.

Total scattering and X-ray absorption fine structure see distances between atoms, blurred by vibration. Neighbours tend to move together, so the blur is less than their separate motions would give. For two atoms joined by the unit vector d, the mean square relative displacement is σ² = d·U₁·d + d·U₂·d − 2⟨(d·u₁)(d·u₂)⟩, where U is an atom's own mean square displacement and the last term is summed over all the phonons with their phases.

### Polymorph S5

The phonons are the learned potential's, from a supercell of 1950 atoms and a mesh of 12×10×10 wave vectors. Distances are those of its static structure, with no thermal expansion.

#### Near contacts

Each row is a set of contacts that symmetry makes equal, in the first shell of its two elements. Two elements are listed if their shortest distance is within 1.25 times the larger of their nearest-neighbour distances. A shell ends at the widest gap in their distances that begins within 1.35 times the shortest. σ² is in Å². The last column is the share of the two atoms' separate motion at 300 K that their moving together removes.

| Pair | Length (Å) | In the primitive cell | σ² at 20 K | σ² at 100 K | σ² at 200 K | σ² at 300 K | σ² at 450 K | σ² at 600 K | Correlation |
| --- | --- | --- | --- | --- | --- | --- | --- | --- | --- |
| Ca–O | 2.325 | 1 | 0.0043 | 0.0045 | 0.0055 | 0.0070 | 0.0096 | 0.0123 | 64% |
| Ca–O | 2.331 | 1 | 0.0045 | 0.0047 | 0.0057 | 0.0073 | 0.0100 | 0.0130 | 65% |
| Ca–O | 2.345 | 1 | 0.0045 | 0.0047 | 0.0059 | 0.0076 | 0.0104 | 0.0135 | 66% |
| Ca–O | 2.392 | 1 | 0.0047 | 0.0052 | 0.0067 | 0.0088 | 0.0123 | 0.0160 | 60% |
| Ca–O | 2.392 | 1 | 0.0049 | 0.0053 | 0.0069 | 0.0090 | 0.0126 | 0.0163 | 57% |
| Ca–O | 2.394 | 1 | 0.0052 | 0.0055 | 0.0072 | 0.0094 | 0.0132 | 0.0172 | 60% |
| Ca–O | 2.394 | 1 | 0.0049 | 0.0053 | 0.0068 | 0.0089 | 0.0124 | 0.0161 | 60% |
| Ca–O | 2.400 | 1 | 0.0053 | 0.0057 | 0.0074 | 0.0098 | 0.0138 | 0.0180 | 59% |
| Ca–O | 2.442 | 1 | 0.0050 | 0.0055 | 0.0074 | 0.0098 | 0.0137 | 0.0179 | 52% |
| Ca–O | 2.508 | 1 | 0.0062 | 0.0075 | 0.0110 | 0.0151 | 0.0218 | 0.0286 | 38% |
| Sn–O | 2.003 | 1 | 0.0021 | 0.0021 | 0.0023 | 0.0026 | 0.0033 | 0.0040 | 90% |
| Sn–O | 2.042 | 1 | 0.0023 | 0.0024 | 0.0026 | 0.0031 | 0.0039 | 0.0049 | 87% |
| Sn–O | 2.053 | 1 | 0.0024 | 0.0024 | 0.0027 | 0.0032 | 0.0041 | 0.0051 | 81% |
| Sn–O | 2.060 | 1 | 0.0025 | 0.0025 | 0.0028 | 0.0032 | 0.0042 | 0.0052 | 85% |
| Sn–O | 2.063 | 1 | 0.0023 | 0.0024 | 0.0027 | 0.0032 | 0.0042 | 0.0052 | 81% |
| Sn–O | 2.067 | 1 | 0.0024 | 0.0025 | 0.0028 | 0.0034 | 0.0044 | 0.0055 | 81% |
| Sn–O | 2.070 | 1 | 0.0025 | 0.0026 | 0.0029 | 0.0034 | 0.0044 | 0.0055 | 83% |
| Sn–O | 2.074 | 1 | 0.0024 | 0.0025 | 0.0029 | 0.0034 | 0.0044 | 0.0055 | 82% |
| Sn–O | 2.110 | 1 | 0.0027 | 0.0028 | 0.0033 | 0.0040 | 0.0053 | 0.0067 | 80% |
| Sn–O | 2.121 | 1 | 0.0029 | 0.0030 | 0.0036 | 0.0044 | 0.0059 | 0.0075 | 79% |
| Sn–O | 2.153 | 1 | 0.0030 | 0.0032 | 0.0039 | 0.0049 | 0.0067 | 0.0086 | 76% |
| Sn–O | 2.261 | 1 | 0.0043 | 0.0049 | 0.0068 | 0.0092 | 0.0130 | 0.0170 | 65% |
| Sn–O | 2.327 | 1 | 0.0053 | 0.0067 | 0.0101 | 0.0140 | 0.0202 | 0.0266 | 51% |
| I–O | 3.259 | 1 | 0.0059 | 0.0078 | 0.0122 | 0.0171 | 0.0250 | 0.0329 | 53% |
| Ca–I | 3.297 | 1 | 0.0038 | 0.0060 | 0.0102 | 0.0148 | 0.0219 | 0.0290 | 40% |
| Ca–I | 3.366 | 1 | 0.0043 | 0.0077 | 0.0136 | 0.0199 | 0.0295 | 0.0392 | 30% |
| Ca–I | 3.449 | 1 | 0.0052 | 0.0107 | 0.0196 | 0.0289 | 0.0429 | 0.0571 | 22% |
| Ca–I | 3.453 | 1 | 0.0047 | 0.0089 | 0.0161 | 0.0236 | 0.0350 | 0.0465 | 26% |
| Sn–I | 3.187 | 1 | 0.0032 | 0.0060 | 0.0111 | 0.0164 | 0.0245 | 0.0326 | 49% |
| Sn–I | 3.250 | 1 | 0.0037 | 0.0078 | 0.0146 | 0.0217 | 0.0323 | 0.0430 | 41% |

Where a shell is narrow, a measurement sees its thermal σ² and the static variance of its lengths added together. By kind, and split at any gap of over 0.2 Å, these are:

| Pair | Contacts in the primitive cell | Mean length (Å) | Static variance (Å²) | Thermal σ² at 20 K (Å²) | At 300 K | Range of lengths (Å) | Range of σ² at 300 K |
| --- | --- | --- | --- | --- | --- | --- | --- |
| Ca–O | 10 | 2.392 | 0.0026 | 0.0049 | 0.0093 | 2.325 to 2.508 | 0.0070 to 0.0151 |
| Sn–O | 13 | 2.108 | 0.0077 | 0.0029 | 0.0048 | 2.003 to 2.327 | 0.0026 to 0.0140 |
| I–O | 1 | 3.259 | 0.0000 | 0.0059 | 0.0171 | 3.259 to 3.259 | 0.0171 to 0.0171 |
| Ca–I | 4 | 3.391 | 0.0042 | 0.0045 | 0.0218 | 3.297 to 3.453 | 0.0148 to 0.0289 |
| Sn–I | 2 | 3.218 | 0.0010 | 0.0034 | 0.0191 | 3.187 to 3.250 | 0.0164 to 0.0217 |

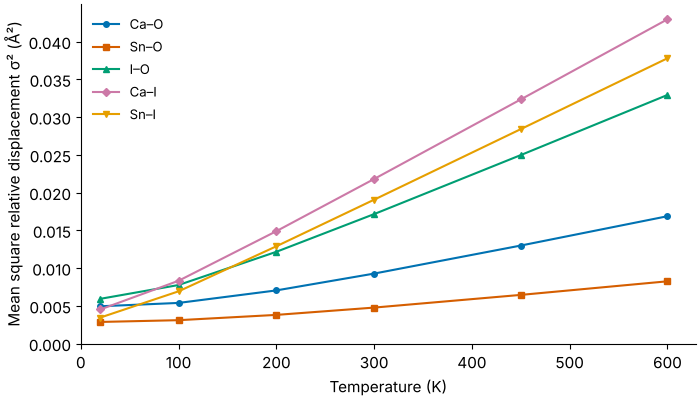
The mean σ² of each kind of near contact in S5. A stiff bond has a small value that rises slowly.

#### Pair distribution

Every pair within 13.5 Å adds a Gaussian of variance σ² at its distance. With ρᵢⱼ(r) the pairs of two elements per Å and per atom, each counted from both of its atoms, ρ the atoms per Å³ and w an element's weight, G(r) = Σ wᵢ·wⱼ·ρᵢⱼ(r)/(⟨w⟩²·r) − 4πr·ρ. Here ρ = 1/21.204. For X-rays w is taken as the atomic number, and for neutrons it is the natural element's scattering length in pymatgen's table. At 300 K, in 1/Å²:

| r (Å) | X-rays | neutrons |
| --- | --- | --- |
| 1.20 | −0.71 | −0.71 |
| 1.30 | −0.77 | −0.77 |
| 1.40 | −0.83 | −0.83 |
| 1.50 | −0.89 | −0.89 |
| 1.60 | −0.95 | −0.95 |
| 1.70 | −1.01 | −1.01 |
| 1.80 | −1.07 | −1.07 |
| 1.90 | −1.06 | −0.97 |
| 2.00 | −0.01 | 1.66 |
| 2.10 | 0.43 | 2.80 |
| 2.20 | −0.73 | 0.25 |
| 2.30 | −0.86 | 0.50 |
| 2.40 | −0.94 | 0.55 |
| 2.50 | −1.25 | −0.50 |
| 2.60 | −1.47 | −1.15 |
| 2.70 | −1.56 | −1.10 |
| 2.80 | −1.57 | −0.55 |
| 2.90 | −1.48 | 0.03 |
| 3.00 | −1.13 | −0.27 |
| 3.10 | −0.45 | −0.58 |
| 3.20 | 0.29 | −0.34 |
| 3.30 | 1.16 | 0.27 |
| 3.40 | 1.31 | 0.32 |
| 3.50 | 1.07 | −0.03 |
| 3.60 | 1.86 | 0.30 |
| 3.70 | 3.32 | 1.15 |
| 3.80 | 3.45 | 1.36 |
| 3.90 | 2.35 | 1.00 |
| 4.00 | 1.49 | 0.82 |
| 4.10 | 1.24 | 0.86 |
| 4.20 | 0.93 | 0.61 |
| 4.30 | 0.32 | 0.12 |
| 4.40 | −0.43 | −0.15 |
| 4.50 | −0.99 | −0.24 |
| 4.60 | −1.32 | −0.45 |
| 4.70 | −1.50 | −0.70 |
| 4.80 | −1.60 | −0.94 |
| 4.90 | −1.50 | −1.03 |
| 5.00 | −1.15 | −0.93 |
| 5.10 | −0.98 | −0.97 |
| 5.20 | −1.18 | −1.12 |
| 5.30 | −1.44 | −1.09 |
| 5.40 | −1.52 | −0.84 |
| 5.50 | −1.41 | −0.53 |
| 5.60 | −0.87 | −0.14 |
| 5.70 | 0.22 | 0.52 |
| 5.80 | 0.92 | 0.84 |
| 5.90 | 0.84 | 0.62 |
| 6.00 | 0.62 | 0.49 |
| 6.10 | 0.49 | 0.42 |
| 6.20 | 0.60 | 0.26 |
| 6.30 | 0.85 | 0.11 |
| 6.40 | 1.22 | 0.06 |
| 6.50 | 1.53 | 0.17 |
| 6.60 | 1.54 | 0.29 |
| 6.70 | 1.15 | 0.14 |
| 6.80 | 0.42 | −0.20 |
| 6.90 | −0.26 | −0.48 |
| 7.00 | −0.58 | −0.65 |
| 7.10 | −0.51 | −0.61 |
| 7.20 | −0.26 | −0.30 |
| 7.30 | −0.10 | 0.10 |
| 7.40 | −0.07 | 0.38 |
| 7.50 | 0.03 | 0.51 |
| 7.60 | 0.15 | 0.52 |
| 7.70 | 0.04 | 0.31 |
| 7.80 | −0.15 | 0.06 |
| 7.90 | 0.00 | 0.16 |
| 8.00 | 0.51 | 0.55 |

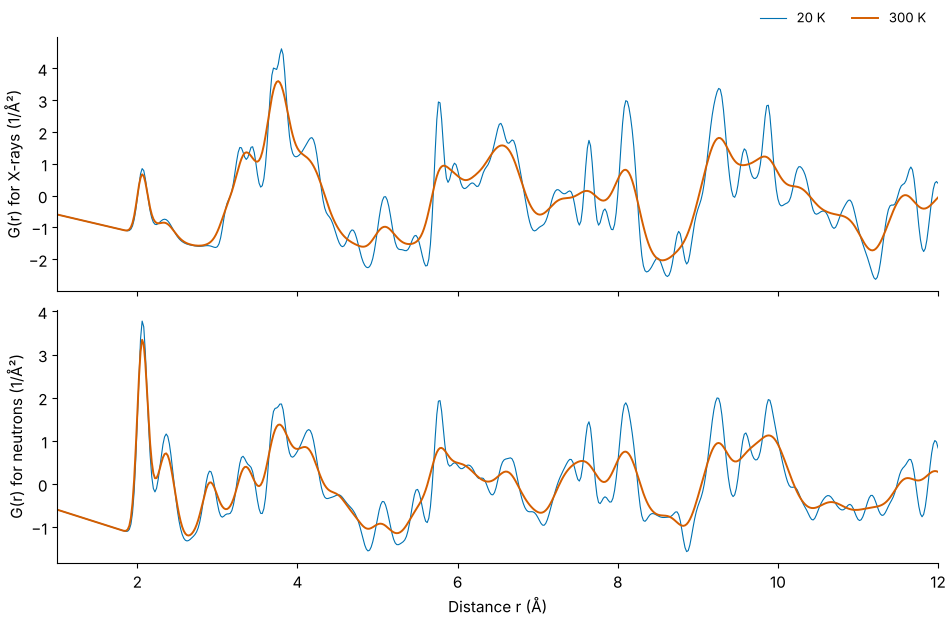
The reduced pair distribution function of S5 at 20 and 300 K, weighted for X-rays and for neutrons. The peaks' widths come from harmonic vibration alone, with no instrument's blur.

#### Kinetic energies and isotopes

An atom's kinetic energy K is half of its share of every mode's energy, and its mean force constant is its mass times its mean square angular frequency. K exceeds the classical 3kT/2 by an amount that, when hot, goes as the force constant over the mass, so among one element's sites the stiffest draws the heavy isotopes most. Modes too soft to count elsewhere are given their classical energy here. For a nominal isotope one unit heavier than the element's mean mass m, whether or not it has one, ln β = (K/kT − 3/2)/(m + 1), to first order in the mass. For the first site below at 300 K that is (50.525/25.852 − 1.5)/(16.00 + 1) = 26.73×10⁻³. Between two phases at equilibrium the difference of their 1000 ln β is the vibrational part of the fractionation, per thousand. In the heaviest elements the nucleus's size matters more.

| Element | Atoms | Nearest neighbour (Å) | K at 20 K (meV) | K at 300 K | K at 600 K | Force constant (N/m) | 1000 ln β at 300 K | At 600 K |
| --- | --- | --- | --- | --- | --- | --- | --- | --- |
| O | 1 | 2.053 | 36.452 | 50.525 | 83.787 | 162 | 26.73 | 7.09 |
| O | 1 | 2.060 | 37.104 | 51.092 | 84.121 | 170 | 28.02 | 7.47 |
| O | 1 | 2.121 | 29.739 | 46.890 | 81.797 | 109 | 18.46 | 4.82 |
| O | 1 | 2.003 | 36.689 | 51.721 | 84.560 | 183 | 29.45 | 7.97 |
| O | 1 | 2.063 | 37.713 | 51.546 | 84.396 | 178 | 29.05 | 7.78 |
| O | 1 | 2.070 | 36.518 | 50.548 | 83.791 | 162 | 26.78 | 7.09 |
| Ca | 1 | 2.331 | 19.282 | 42.287 | 79.346 | 115 | 3.30 | 0.84 |
| Ca | 1 | 2.325 | 19.142 | 42.207 | 79.303 | 112 | 3.23 | 0.82 |
| Sn | 1 | 2.060 | 12.194 | 40.679 | 78.538 | 187 | 0.61 | 0.16 |
| Sn | 1 | 2.042 | 14.385 | 41.343 | 78.887 | 254 | 0.83 | 0.21 |
| Sn | 1 | 2.003 | 11.415 | 40.549 | 78.478 | 176 | 0.57 | 0.15 |
| Sn | 1 | 2.063 | 12.011 | 40.502 | 78.442 | 168 | 0.56 | 0.14 |
| Sn | 1 | 2.074 | 11.283 | 40.342 | 78.361 | 153 | 0.51 | 0.13 |
| I | 1 | 3.250 | 6.538 | 39.181 | 77.758 | 41 | 0.12 | 0.03 |
| I | 1 | 3.187 | 6.637 | 39.181 | 77.758 | 41 | 0.12 | 0.03 |

### Limits

The motion is harmonic, so the peaks are symmetric. These values have no error bar of their own. No separate long-range electric term is added to the phonons, so the splitting of longitudinal from transverse optical modes is missing at Γ and rough near it. A shell ends at the widest gap in its distances that begins within 1.35 times the shortest. For loose contacts a small change of structure can move that end far, so their counts and means can't be compared between polymorphs. The I–O contacts stop at 3.259 Å, and the next is at 3.539 Å.

## Optical properties of Ca2Sn5I2O6 in polymorph S5

It is one ordered structure, in space group P1.

#### Set-up

The cell has 15 atoms, and these vectors in Å, which fix the axes x, y and z and all fractional coordinates: a₁ = (5.7876, 0.0097, 0.0045); a₂ = (0.4889, 7.6739, -0.0269); a₃ = (2.7227, 2.4048, 7.2360). The ground state is that of r²SCAN+rVV10 in VASP, at 600 eV on a 4×3×3 mesh, with 140 valence electrons.

```
       N       E                     dE             d eps       ncg     rms          rms(c)
DAV:   1    -0.254472155427E+03   -0.25447E+03   -0.46739E+00  5944   0.325E+01    0.311E+00
DAV:   2    -0.254434267853E+03    0.37888E-01   -0.74164E-01  6384   0.169E+01    0.160E+00
DAV:   3    -0.254457591073E+03   -0.23323E-01   -0.35090E-01  6384   0.712E+00    0.130E+00
DAV:   4    -0.254457185854E+03    0.40522E-03   -0.65216E-02  6384   0.516E+00    0.999E-01
DAV:   5    -0.254461551575E+03   -0.43657E-02   -0.12343E-02  6384   0.171E+00    0.376E-01
DAV:   6    -0.254461220188E+03    0.33139E-03   -0.60293E-03  6384   0.135E+00    0.536E-02
DAV:   7    -0.254461209178E+03    0.11009E-04   -0.17331E-03  6384   0.505E-01    0.831E-02
DAV:   8    -0.254461183120E+03    0.26058E-04   -0.18485E-04  5112   0.181E-01    0.683E-02
DAV:   9    -0.254461034226E+03    0.14889E-03   -0.16606E-04  4376   0.331E-01    0.162E-02
DAV:  10    -0.254460936874E+03    0.97351E-04   -0.12632E-04  4408   0.203E-01    0.389E-02
DAV:  11    -0.254460947429E+03   -0.10554E-04   -0.23787E-05  3088   0.924E-02    0.315E-02
DAV:  12    -0.254460949655E+03   -0.22264E-05   -0.14221E-05  3072   0.785E-02
   1 F= -.25446095E+03 E0= -.25446095E+03  d E =-.114228E-13
```

Its density was then held while many empty bands were found on other meshes. ε₂ is the sum of the squared dipoles of all the vertical transitions at each energy, integrated by tetrahedra, and ε₁ follows from it by the Kramers–Kronig relation. This treats electrons and holes as independent, so it has no excitons, no local fields and no transitions that need a phonon. These are the optical run's main settings.

```
ENCUT = 600
NBANDS = 174
ISMEAR = -5
SIGMA = 0.03
METAGGA = R2SCAN
LUSE_VDW = True
BPARAM = 11.95
CPARAM = 0.0093
ICHARG = 11
LOPTICS = True
OMEGAMAX = 120
NEDOS = 12001
CSHIFT = 1e-06
```

#### Convergence

On the 4×3×3 mesh VASP's real part begins with the static tensor:

```
  frequency dependent      REAL DIELECTRIC FUNCTION (independent particle, no local field effects) density-density
     E(ev)        X           Y           Z          XY          YZ          ZX
    0.000000    6.220952    6.766303    6.352863   -0.303476    0.649199    0.209799
```

On the 5×4×4 mesh VASP's real part begins with the static tensor:

```
  frequency dependent      REAL DIELECTRIC FUNCTION (independent particle, no local field effects) density-density
     E(ev)        X           Y           Z          XY          YZ          ZX
    0.000000    6.231409    6.764166    6.341703   -0.307384    0.650614    0.205621
```

| Mesh | Distinct points | Bands | Complete to (eV) | Least direct gap (eV) | ε₁(0) along x | Along y | Along z | Mean |
| --- | --- | --- | --- | --- | --- | --- | --- | --- |
| 4×3×3 | 19 | 176 | 24.08 | 1.676 | 6.221 | 6.766 | 6.353 | 6.447 |
| 5×4×4 | 42 | 176 | 23.89 | 1.663 | 6.231 | 6.764 | 6.342 | 6.446 |

A run is complete up to its top band's lowest level, measured from the valence top. VASP rounds the number of bands up to suit its processors, so two meshes can have unlike numbers. The finer mesh is the one used from here on. As a check, the static limit was also summed directly from the dipoles at the mesh's points, as ε = 1 + (8π e²/V) Σ w r²/ΔE, where r² is the squared dipole as a mean over x, y and z, with e² = 14.400 eV Å, V = 321.63 Å³ and w each point's weight with its spins. That gives 6.474, against 6.446 from VASP. Up to 21 eV, where both runs are complete, this sum is 6.345 on the coarser mesh and 6.334 on the finer. The table shows how this sum and the oscillator strengths build up with the transitions' energy.

| Up to (eV) | ε₁(0) so far | Electrons' worth of strength |
| --- | --- | --- |
| 2 | 1.073 | 0.05 |
| 3 | 2.057 | 1.50 |
| 4 | 3.010 | 4.23 |
| 5 | 3.860 | 8.27 |
| 6 | 4.554 | 13.12 |
| 7 | 5.044 | 17.90 |
| 8 | 5.400 | 22.54 |
| 9 | 5.644 | 26.64 |
| 10 | 5.811 | 30.13 |
| 12 | 6.045 | 36.63 |
| 14 | 6.170 | 41.50 |
| 16 | 6.243 | 45.29 |
| 18 | 6.290 | 48.43 |
| 20 | 6.322 | 51.10 |
| 22 | 6.345 | 53.44 |
| 24 | 6.364 | 55.80 |
| 26 | 6.386 | 59.04 |
| 28 | 6.417 | 64.38 |
| 30 | 6.438 | 68.47 |
| all | 6.474 | 80.26 |

A complete set of bands would give about the cell's 140 electrons, so 60 are missing, all in transitions above 23.89 eV. One electron's strength at the energy ΔE adds (4π e² ħ²/mV)/ΔE² = 4.29 eV²/ΔE² to the static permittivity. So the permittivity here is too low, by at most 60 × 4.29/23.89² = 0.45, and by less as far as those transitions lie higher.

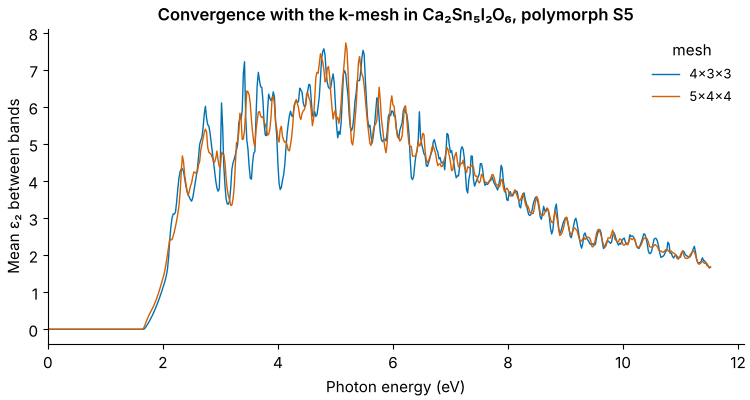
The mean ε₂ of transitions between bands on each k-mesh, as calculated, with no shift and no further smoothing.

#### The gap

The band edges were sought on the finer mesh and in a further run at the held density, at Γ and at the band edges' own points. These are VASP's levels in eV round the gap, where the edges and the least direct gap lie.

```
 k-point     2 :      -0.5000    0.5000    0.0000
  band No.  band energies     occupation
     69       3.4692      2.00000
     70       4.2891      2.00000
     71       5.8257      0.00000
     72       6.7165      0.00000
```

So r²SCAN+rVV10 has the valence top at (-0.5, 0.5, 0) and the conduction bottom at (-0.5, 0.5, 0), and its gap is 5.8257 − 4.2891 = 1.537 eV. The least direct gap is 1.537 eV, at (-0.5, 0.5, 0).

A semilocal functional tends to make gaps too narrow, so the levels were calculated again in the hybrid HSE06. A gap needs fewer k-points than a spectrum does. It was run at 500 eV on a 3×3×3 mesh, with the band edges' own points added at no weight where the mesh lacks them. r²SCAN was run first with the same settings and no rVV10, to give the starting orbitals and a gap to compare with.

```
 k-point    15 :      -0.5000    0.5000    0.0000
  band No.  band energies     occupation
     69       3.4831      2.00000
     70       4.3028      1.99992
     71       5.8629      0.00000
     72       6.7580      0.00000
```

Its gap is 5.8629 − 4.3028 = 1.560 eV, and its least direct gap among these few points 1.560 eV. The hybrid then took these settings and cycles.

```
ENCUT = 500
NBANDS = 80
GGA = PE
LHFCALC = True
HFSCREEN = 0.20787
PRECFOCK = Fast
```

```
       N       E                     dE             d eps       ncg     rms          rms(c)
DAV:   1    -0.108077131607E+03   -0.10808E+03   -0.44889E+00  4446   0.278E+01    0.117E+00
DAV:   2    -0.108152962550E+03   -0.75831E-01   -0.52670E-01  4752   0.780E+00    0.124E+00
DAV:   3    -0.108162836213E+03   -0.98737E-02   -0.49957E-02  4194   0.212E+00    0.106E+00
DAV:   4    -0.108166450162E+03   -0.36139E-02   -0.12971E-02  3592   0.140E+00    0.813E-01
DAV:   5    -0.108167859624E+03   -0.14095E-02   -0.25549E-03  2476   0.755E-01    0.616E-01
DAV:   6    -0.108168499736E+03   -0.64011E-03   -0.63912E-04  1806   0.628E-01    0.466E-01
DAV:   7    -0.108168863958E+03   -0.36422E-03   -0.74561E-04  1782   0.546E-01    0.348E-01
DAV:   8    -0.108169085402E+03   -0.22144E-03   -0.44342E-04  1588   0.545E-01    0.260E-01
DAV:   9    -0.108169253085E+03   -0.16768E-03   -0.66666E-04  1646   0.486E-01    0.194E-01
DAV:  10    -0.108169355691E+03   -0.10261E-03   -0.33070E-04  1474   0.495E-01
   1 F= -.10816936E+03 E0= -.10816936E+03  d E =-.602353E-14
```

These are its levels at every point that was run.

```
 k-point     1 :       0.0000    0.0000    0.0000
  band No.  band energies     occupation
     69       3.1123      2.00000
     70       3.5278      2.00000
     71       6.5559      0.00000
     72       6.7517      0.00000
 k-point     2 :       0.3333    0.0000    0.0000
  band No.  band energies     occupation
     69       3.2205      2.00000
     70       3.7216      2.00000
     71       6.3421      0.00000
     72       6.9341      0.00000
 k-point     3 :       0.0000    0.3333    0.0000
  band No.  band energies     occupation
     69       2.9565      2.00000
     70       3.5082      2.00000
     71       6.4843      0.00000
     72       6.6597      0.00000
 k-point     4 :       0.3333    0.3333    0.0000
  band No.  band energies     occupation
     69       3.0803      2.00000
     70       3.8407      2.00000
     71       6.0628      0.00000
     72       7.0064      0.00000
 k-point     5 :      -0.3333    0.3333    0.0000
  band No.  band energies     occupation
     69       3.1100      2.00000
     70       3.7660      2.00000
     71       6.2329      0.00000
     72       6.7292      0.00000
 k-point     6 :       0.0000    0.0000    0.3333
  band No.  band energies     occupation
     69       3.1889      2.00000
     70       3.4733      2.00000
     71       6.1842      0.00000
     72       7.0118      0.00000
 k-point     7 :       0.3333    0.0000    0.3333
  band No.  band energies     occupation
     69       3.2377      2.00000
     70       3.6034      2.00000
     71       6.4780      0.00000
     72       6.9324      0.00000
 k-point     8 :      -0.3333    0.0000    0.3333
  band No.  band energies     occupation
     69       3.2548      2.00000
     70       3.6063      2.00000
     71       6.3250      0.00000
     72       7.0090      0.00000
 k-point     9 :       0.0000    0.3333    0.3333
  band No.  band energies     occupation
     69       2.9991      2.00000
     70       3.4413      2.00000
     71       6.5263      0.00000
     72       7.0263      0.00000
 k-point    10 :       0.3333    0.3333    0.3333
  band No.  band energies     occupation
     69       3.0881      2.00000
     70       3.7430      2.00000
     71       6.2536      0.00000
     72       7.0234      0.00000
 k-point    11 :      -0.3333    0.3333    0.3333
  band No.  band energies     occupation
     69       3.0999      2.00000
     70       3.6937      2.00000
     71       6.4865      0.00000
     72       6.7294      0.00000
 k-point    12 :       0.0000   -0.3333    0.3333
  band No.  band energies     occupation
     69       2.9971      2.00000
     70       3.3397      2.00000
     71       6.5738      0.00000
     72       7.1227      0.00000
 k-point    13 :       0.3333   -0.3333    0.3333
  band No.  band energies     occupation
     69       3.1276      2.00000
     70       3.5215      2.00000
     71       6.5698      0.00000
     72       6.7506      0.00000
 k-point    14 :      -0.3333   -0.3333    0.3333
  band No.  band energies     occupation
     69       3.0830      2.00000
     70       3.7212      2.00000
     71       6.4174      0.00000
     72       6.8908      0.00000
 k-point    15 :      -0.5000    0.5000    0.0000
  band No.  band energies     occupation
     69       3.1767      2.00000
     70       4.0518      0.00628
     71       5.9708      0.00000
     72       6.9014      0.00000
```

Filled bands are counted from the number of electrons, so the lower half of each point's levels is filled. VASP prints other occupations for some, since it smears them, and points of no weight don't set its Fermi level.

The valence top lies at (-0.5, 0.5, 0) and the conduction bottom at (-0.5, 0.5, 0), so the gap is 5.9708 − 4.0518 = 1.919 eV. Among these points the least direct gap is 1.919 eV, at (-0.5, 0.5, 0). At the same settings the hybrid thus changes the gap by +0.359 eV. Those settings, with no rVV10, a lower cutoff and fewer points, take the gap from r²SCAN+rVV10's 1.537 to 1.560 eV, which no error bar here covers. Against the gap of the spectrum's own bands, HSE06's lies 1.9190 − 1.5366 = 0.3824 eV higher. Moving all their empty levels up by that puts their least direct gap at 1.537 + 0.382 = 1.92 eV.

For an error bar both were run again on a 2×2×2 mesh. First r²SCAN, then HSE06:

```
 k-point     4 :       0.5000    0.5000    0.0000
  band No.  band energies     occupation
     69       3.4843      2.00000
     70       4.3041      2.00000
     71       5.8630      0.00000
     72       6.7594      0.00000
```

```
 k-point     4 :       0.5000    0.5000    0.0000
  band No.  band energies     occupation
     69       3.1697      2.00000
     70       4.0418      2.00000
     71       5.9767      0.00000
     72       6.9061      0.00000
```

Here the gaps are 5.8630 − 4.3041 = 1.559 eV and 5.9767 − 4.0418 = 1.935 eV, so the hybrid's change is +0.376 eV. HSE06's gaps on the two meshes differ by |1.9190 − 1.9349| = 0.0159 eV.

Heavy atoms' orbitals make up part of the band edges, so r²SCAN was also run with spinors and spin–orbit coupling, self-consistently on a 2×2×2 mesh with the band edges' own points added. Without the coupling it gave edges that are already printed above. These are the edges with it, where each level holds one electron.

```
 k-point     4 :       0.5000    0.5000    0.0000
  band No.  band energies     occupation
    137       3.5071      1.00000
    138       3.5071      1.00000
    139       4.3187      1.00000
    140       4.3187      1.00000
    141       5.8499      0.00000
    142       5.8499      0.00000
    143       6.7483      0.00000
    144       6.7483      0.00000
```

The gap goes from 5.8630 − 4.3041 = 1.559 eV to 5.8499 − 4.3187 = 1.531 eV, a change of -0.028 eV. Added to HSE06's gap, that gives 1.89 eV. The spectrum below leaves the coupling out.

#### Which transitions are allowed

A transition's oscillator strength along an axis is f = ΔE |r|² / (ħ²/2m), with r the dipole between its two states, read from VASP's file WAVEDER. It is added up over degenerate levels, for one spin. ħ²/2m is 3.810 eV Å². Here and below, physical constants are CODATA's. V1 is the highest filled band and C1 the lowest empty one. Here a transition counts as allowed if f reaches 0.05 along some axis, as forbidden if it stays under 0.001, and as weak in between. These are the lowest at the points of the further run, among those from at most the 11 highest filled bands to at most the 7 lowest empty ones, with r²SCAN+rVV10's own energies.

At (0.4, 0.5, 0):

| ΔE (eV) | From | To | r² along x, y, z (Å²) | f along x | f along y | f along z | Kind |
| --- | --- | --- | --- | --- | --- | --- | --- |
| 1.663 | V1 (O p 34%, Sn s 25%, I p 19% and Sn p 17%) | C1 (Sn p 57% and O p 17%) | 0.0309, 2.3068, 2.2620 | 0.0135 | 1.0067 | 0.9871 | allowed |
| 2.443 | V1 (O p 34%, Sn s 25%, I p 19% and Sn p 17%) | C2 (Sn p 55%, I p 12% and O p 11%) | 1.0097, 0.3914, 0.0045 | 0.6475 | 0.2510 | 0.0029 | allowed |
| 2.468 | V2 (I p 32%, O p 30%, Sn s 19% and Sn p 13%) | C1 (Sn p 57% and O p 17%) | 0.6702, 0.0279, 0.3998 | 0.4342 | 0.0181 | 0.2590 | allowed |
| 2.644 | V3 (O p 42%, I p 26%, Sn p 16% and Sn s 13%) | C1 (Sn p 57% and O p 17%) | 0.5784, 0.1258, 0.5514 | 0.4014 | 0.0873 | 0.3827 | allowed |
| 3.142 | V4 (O p 38%, I p 25%, Sn p 19% and Sn s 14%) | C1 (Sn p 57% and O p 17%) | 0.0729, 0.0176, 0.0152 | 0.0601 | 0.0145 | 0.0126 | allowed |
| 3.249 | V2 (I p 32%, O p 30%, Sn s 19% and Sn p 13%) | C2 (Sn p 55%, I p 12% and O p 11%) | 0.1769, 0.0395, 0.0318 | 0.1508 | 0.0337 | 0.0271 | allowed |
| 3.278 | V1 (O p 34%, Sn s 25%, I p 19% and Sn p 17%) | C3 (Sn p 48% and O p 19%) | 0.3167, 0.2338, 0.0995 | 0.2724 | 0.2011 | 0.0856 | allowed |
| 3.298 | V5 (O p 51%, I p 21% and Sn p 12%) | C1 (Sn p 57% and O p 17%) | 0.0080, 0.0571, 0.1148 | 0.0069 | 0.0494 | 0.0994 | allowed |
| 3.424 | V3 (O p 42%, I p 26%, Sn p 16% and Sn s 13%) | C2 (Sn p 55%, I p 12% and O p 11%) | 0.3153, 0.1585, 0.0260 | 0.2834 | 0.1425 | 0.0234 | allowed |
| 3.589 | V1 (O p 34%, Sn s 25%, I p 19% and Sn p 17%) | C4 (Sn p 43%, O p 16% and Sn s 15%) | 0.1947, 0.5429, 0.0552 | 0.1833 | 0.5113 | 0.0520 | allowed |
| 3.596 | V6 (I p 51% and O p 38%) | C1 (Sn p 57% and O p 17%) | 0.0201, 0.0152, 0.0099 | 0.0190 | 0.0144 | 0.0094 | weak |
| 3.755 | V7 (O p 64% and I p 24%) | C1 (Sn p 57% and O p 17%) | 0.0176, 0.0426, 0.0095 | 0.0174 | 0.0420 | 0.0093 | weak |

At (-0.5, 0.5, 0):

| ΔE (eV) | From | To | r² along x, y, z (Å²) | f along x | f along y | f along z | Kind |
| --- | --- | --- | --- | --- | --- | --- | --- |
| 1.537 | V1 (O p 32%, Sn s 25%, I p 23% and Sn p 16%) | C1 (Sn p 58% and O p 17%) | 0.2042, 2.8936, 2.2016 | 0.0824 | 1.1670 | 0.8879 | allowed |
| 2.357 | V2 (I p 31%, O p 29%, Sn s 21% and Sn p 15%) | C1 (Sn p 58% and O p 17%) | 1.2440, 0.0041, 0.6869 | 0.7694 | 0.0026 | 0.4249 | allowed |
| 2.427 | V1 (O p 32%, Sn s 25%, I p 23% and Sn p 16%) | C2 (Sn p 56% and I p 15%) | 1.1451, 0.0894, 0.0108 | 0.7295 | 0.0570 | 0.0069 | allowed |
| 2.547 | V3 (O p 44%, I p 25%, Sn p 15% and Sn s 12%) | C1 (Sn p 58% and O p 17%) | 0.5412, 0.0838, 0.4323 | 0.3618 | 0.0560 | 0.2890 | allowed |
| 3.131 | V4 (O p 38%, I p 25%, Sn p 18% and Sn s 13%) | C1 (Sn p 58% and O p 17%) | 0.0761, 0.0108, 0.0388 | 0.0625 | 0.0089 | 0.0319 | allowed |
| 3.221 | V5 (O p 53%, I p 20% and Sn p 12%) | C1 (Sn p 58% and O p 17%) | 0.0015, 0.0404, 0.1323 | 0.0013 | 0.0342 | 0.1119 | allowed |
| 3.247 | V2 (I p 31%, O p 29%, Sn s 21% and Sn p 15%) | C2 (Sn p 56% and I p 15%) | 0.0023, 0.0197, 0.0061 | 0.0020 | 0.0168 | 0.0052 | weak |
| 3.270 | V1 (O p 32%, Sn s 25%, I p 23% and Sn p 16%) | C3 (Sn p 45% and O p 21%) | 0.1866, 0.4390, 0.0536 | 0.1601 | 0.3768 | 0.0460 | allowed |
| 3.438 | V3 (O p 44%, I p 25%, Sn p 15% and Sn s 12%) | C2 (Sn p 56% and I p 15%) | 0.1963, 0.1187, 0.0326 | 0.1771 | 0.1071 | 0.0295 | allowed |
| 3.479 | V1 (O p 32%, Sn s 25%, I p 23% and Sn p 16%) | C4 (Sn p 47%, Sn s 15% and O p 14%) | 0.6082, 0.3167, 0.0904 | 0.5554 | 0.2892 | 0.0826 | allowed |
| 3.547 | V6 (I p 50% and O p 39%) | C1 (Sn p 58% and O p 17%) | 0.0066, 0.0076, 0.0183 | 0.0062 | 0.0070 | 0.0171 | weak |
| 3.656 | V1 (O p 32%, Sn s 25%, I p 23% and Sn p 16%) | C5 (Sn p 38%, O p 25% and Ca d 10%) | 0.0147, 0.0801, 0.1166 | 0.0141 | 0.0769 | 0.1118 | allowed |

At Γ:

| ΔE (eV) | From | To | r² along x, y, z (Å²) | f along x | f along y | f along z | Kind |
| --- | --- | --- | --- | --- | --- | --- | --- |
| 2.565 | V1 (O p 46% and Sn s 33%) | C1 (Sn p 50% and O p 23%) | 0.1066, 0.6225, 0.3066 | 0.0718 | 0.4192 | 0.2064 | allowed |
| 2.757 | V1 (O p 46% and Sn s 33%) | C2 (Sn p 52% and O p 19%) | 0.0781, 0.0040, 0.3271 | 0.0565 | 0.0029 | 0.2367 | allowed |
| 2.947 | V2 (O p 39%, I p 19%, Sn s 18% and Sn p 17%) | C1 (Sn p 50% and O p 23%) | 0.2938, 0.7589, 0.0300 | 0.2273 | 0.5870 | 0.0232 | allowed |
| 3.087 | V1 (O p 46% and Sn s 33%) | C3 (Sn p 53% and O p 17%) | 0.0094, 0.0151, 0.3232 | 0.0076 | 0.0123 | 0.2619 | allowed |
| 3.139 | V2 (O p 39%, I p 19%, Sn s 18% and Sn p 17%) | C2 (Sn p 52% and O p 19%) | 0.6511, 0.0122, 0.1870 | 0.5364 | 0.0101 | 0.1541 | allowed |
| 3.307 | V3 (I p 28%, O p 26%, Sn p 23% and Sn s 19%) | C1 (Sn p 50% and O p 23%) | 0.0010, 0.5729, 0.1247 | 0.0008 | 0.4972 | 0.1082 | allowed |
| 3.393 | V1 (O p 46% and Sn s 33%) | C4 (Sn p 57% and Sn s 11%) | 0.0092, 1.3920, 0.0374 | 0.0081 | 1.2395 | 0.0333 | allowed |
| 3.469 | V2 (O p 39%, I p 19%, Sn s 18% and Sn p 17%) | C3 (Sn p 53% and O p 17%) | 0.0239, 0.0784, 0.3923 | 0.0217 | 0.0714 | 0.3572 | allowed |
| 3.498 | V3 (I p 28%, O p 26%, Sn p 23% and Sn s 19%) | C2 (Sn p 52% and O p 19%) | 0.1424, 0.0049, 0.0024 | 0.1308 | 0.0045 | 0.0022 | allowed |
| 3.741 | V4 (I p 41% and O p 39%) | C1 (Sn p 50% and O p 23%) | 0.0193, 0.0094, 0.0427 | 0.0189 | 0.0092 | 0.0419 | weak |
| 3.774 | V2 (O p 39%, I p 19%, Sn s 18% and Sn p 17%) | C4 (Sn p 57% and Sn s 11%) | 0.0269, 0.3760, 0.0263 | 0.0266 | 0.3725 | 0.0260 | allowed |
| 3.828 | V3 (I p 28%, O p 26%, Sn p 23% and Sn s 19%) | C3 (Sn p 53% and O p 17%) | 0.0095, 0.0108, 0.0307 | 0.0095 | 0.0108 | 0.0308 | weak |

The lowest transition, at (-0.5, 0.5, 0), goes from O p 32%, Sn s 25%, I p 23% and Sn p 16% to Sn p 58% and O p 17%. It is allowed, with f = 1.167 along y.

#### The spectrum

These are rows of VASP's imaginary part, every 0.1 eV and then every 0.5, on the 5×4×4 mesh, from just under the gap, before any shift.

```
  frequency dependent IMAGINARY DIELECTRIC FUNCTION (independent particle, no local field effects) density-density
     E(ev)      X         Y         Z        XY        YZ        ZX
    1.300000    0.000000    0.000000    0.000000    0.000000    0.000000    0.000000
    1.400000    0.000000    0.000000    0.000000    0.000000    0.000000    0.000000
    1.500000    0.000000    0.000000    0.000000    0.000000    0.000000    0.000000
    1.600000    0.000000    0.000000    0.000000    0.000000    0.000000    0.000000
    1.700000    0.036064    0.238144    0.218498   -0.046434    0.220760   -0.045693
    1.800000    0.122267    0.728580    0.667722   -0.137863    0.664039   -0.118620
    1.900000    0.264883    1.221981    1.100953   -0.227805    1.070249   -0.150928
    2.000000    0.532341    1.926871    1.692692   -0.360790    1.610468   -0.172748
    2.100000    0.968931    3.085821    2.620858   -0.496456    2.217860    0.110518
    2.200000    1.196288    3.854667    2.852698   -0.648608    2.459139    0.101600
    2.300000    1.458421    5.739194    3.759659   -1.032775    3.301521    0.052828
    2.400000    1.476638    5.717117    4.623258   -0.377333    3.644808    0.463522
    2.500000    2.542965    4.905039    4.408283   -0.180727    3.416320    0.690144
    2.600000    3.973433    5.314819    3.437968   -1.007869    2.795834    0.174094
    2.700000    4.954646    7.360653    3.163564   -1.749636    2.667702   -0.134024
    2.800000    3.610878    7.670280    3.059177   -1.544421    1.859212    0.284682
    2.900000    3.014439    7.245867    3.260215   -0.925738    1.890995    0.691507
    3.000000    2.463088    6.919595    3.475520   -0.432117    2.018778    1.057457
    3.100000    3.891491    5.830256    2.414204    0.128359    1.647553    0.956060
    3.200000    4.258442    3.593199    2.169497    0.089200    0.537209    1.099903
    3.300000    6.080269    5.101537    3.887066   -0.555270    0.172729    1.932054
    3.400000    5.255817    5.257163    4.874189   -0.527630    0.358423    2.066844
    3.500000    5.350752    6.477292    7.140969    0.235924    1.663028    1.968747
    3.600000    4.507296    5.312392    4.761116   -0.275458    0.167855    1.689521
    3.700000    5.522302    5.583594    6.126864   -0.694734    0.292426    1.500854
    3.800000    5.526923    5.274749    5.558185   -0.325707   -0.481524    0.458772
    3.900000    7.398052    5.134122    6.219263   -0.381033   -0.787992   -0.401978
    4.000000    6.345763    3.996400    5.011090   -0.844965   -0.599573   -0.060261
    4.100000    6.229073    4.391878    4.690149   -1.043314   -0.318984   -0.331425
    4.200000    6.161242    4.339872    3.897762   -1.125442   -0.508698   -0.090407
    4.300000    8.122082    5.091810    5.108683   -1.097171   -0.317515    0.159972
    4.400000    6.935843    4.786702    5.223844   -0.539464   -0.372784   -0.083822
    4.500000    7.555894    5.120129    6.369856    0.033181   -0.991003   -0.086742
    4.600000    6.975347    4.221560    5.128805    0.198714   -1.008669   -0.118320
    4.700000    9.101443    5.080492    6.444528    0.419928   -1.306826   -0.462949
    4.800000    9.045294    5.230667    6.777559    0.308536   -1.051850   -0.154539
    4.900000    8.063965    5.401321    7.070332    0.359651   -0.685043    0.404328
    5.000000    6.171237    5.073305    6.620541    0.045402   -0.869648    0.388193
    5.100000    7.121394    5.478082    5.772094    0.447288   -0.900643    0.310056
    5.200000    8.598488    6.796748    7.204019    0.076454   -1.338735    0.270982
    5.300000    5.143585    4.548856    5.231785   -0.249600   -0.542199    0.062199
    5.400000    7.454847    6.618083    7.441151    0.212427   -0.722880   -0.320592
    5.500000    6.494197    6.668257    6.592149   -0.361264   -0.649622   -0.057516
    5.600000    4.587577    4.985528    5.418053   -0.022810   -0.494702   -0.007691
    5.700000    5.139463    5.517694    5.872529    0.165263   -0.783031    0.204326
    5.800000    4.853946    5.622469    6.473903   -0.060034   -0.787836   -0.015043
    5.900000    4.758471    4.874646    5.356529    0.174355   -0.719833   -0.422688
    6.000000    5.935424    6.253785    5.801908    0.304351   -0.788988   -0.484134
    6.100000    5.161159    5.727975    4.714880    0.217441   -0.282102   -0.295349
    6.200000    6.069201    6.050353    5.959234    0.153882   -0.082548   -0.285013
    6.300000    4.607599    5.278372    4.966172    0.090670   -0.034781   -0.393158
    6.400000    4.380142    4.724135    4.949123    0.028915   -0.053142   -0.169957
    6.500000    4.772268    5.276070    5.370202    0.224898   -0.595241   -0.389553
    6.600000    4.395227    4.445832    4.642251    0.085671   -0.500180   -0.206303
    6.700000    4.814886    4.499469    5.441661    0.021926   -0.134374   -0.357699
    6.800000    4.335590    4.161287    4.879065   -0.020205   -0.040817   -0.199391
    6.900000    4.166255    4.516270    5.143879    0.085660   -0.215460   -0.218745
    7.000000    4.140452    4.504695    4.990724    0.103226   -0.280488   -0.399370
    7.100000    4.377134    5.037709    5.073921    0.308512   -0.359616   -0.344529
    7.200000    4.067487    4.495527    4.830324    0.218740   -0.142882   -0.202567
    7.300000    4.369704    4.271894    4.699408   -0.016656   -0.416420   -0.171298
    7.400000    3.882183    4.223096    5.113245   -0.015464   -0.033863   -0.280064
    7.500000    3.482231    3.875235    4.497068   -0.070033    0.169668   -0.145374
    7.600000    3.409170    3.751499    4.813497   -0.195049    0.385295   -0.180626
    7.700000    3.501964    3.995006    4.637905   -0.126873    0.131060   -0.127022
    7.800000    3.509139    3.516661    4.713636    0.124650    0.008289   -0.019626
    7.900000    3.606648    4.093524    4.376950    0.224035    0.160565   -0.115746
    8.000000    3.442638    3.547128    4.275707   -0.029975    0.024107   -0.024853
    8.100000    3.163974    3.637779    4.213162    0.044442    0.164705   -0.044042
    8.200000    2.960661    3.260231    4.165463    0.068499    0.051738   -0.177494
    8.300000    2.893336    3.205986    4.131845   -0.037820   -0.122428   -0.034721
    8.400000    2.908254    2.860394    3.667249   -0.053269   -0.070385   -0.277323
    8.500000    3.198483    3.314541    4.306050   -0.050182   -0.088423   -0.153298
    8.600000    2.719818    2.916910    3.628007   -0.048441    0.004762   -0.232966
    8.700000    2.949806    3.048803    3.744899   -0.130126    0.034920   -0.014142
    8.800000    2.767556    2.985422    3.276059    0.082346    0.045514    0.028955
    8.900000    2.316937    2.534465    2.627261    0.047520    0.027499   -0.129077
    9.000000    2.884409    3.077690    3.209734   -0.059694   -0.016796   -0.071885
    9.100000    2.347621    2.739731    2.514100   -0.001314   -0.032996   -0.007085
    9.200000    2.479420    2.925429    2.628423   -0.095909   -0.152310   -0.020593
    9.300000    2.354801    2.491579    2.472107   -0.011285   -0.030549   -0.012852
    9.400000    2.514992    2.512320    2.333696    0.017820   -0.005868   -0.038699
    9.500000    2.414161    2.183177    2.296809   -0.042331   -0.022196   -0.153380
    9.600000    2.532984    2.694477    2.653016    0.016463   -0.052172   -0.093225
    9.700000    2.247341    2.254109    2.231822   -0.026530   -0.059903   -0.107500
    9.800000    2.615869    2.639518    2.457942    0.022863   -0.304371   -0.083684
    9.900000    2.450810    2.384373    2.230893    0.084341   -0.184280   -0.058703
   10.000000    2.375510    2.183112    2.236825    0.155080   -0.106688   -0.044087
   10.100000    2.512810    2.374190    2.149994    0.164307   -0.146094   -0.106297
   10.200000    2.642523    2.432852    2.279808    0.212986   -0.154870   -0.100922
   10.300000    2.593917    2.117319    2.002979    0.062226   -0.099369   -0.072189
   10.400000    2.751080    2.493187    2.081872    0.075248    0.076060   -0.017277
   10.500000    2.439580    2.300822    1.932146    0.152678    0.039333   -0.011560
   10.600000    2.324907    2.352203    2.000221    0.144594    0.041484   -0.040863
   10.700000    2.250036    2.127878    1.829675    0.117166   -0.016468    0.017128
   10.800000    2.407909    1.968674    1.904653    0.073849    0.039461   -0.114126
   10.900000    2.341743    1.901531    1.915173    0.058303    0.083543   -0.106060
   11.000000    2.403748    1.867181    1.761459    0.172180    0.029609    0.037067
   11.100000    2.201183    1.763856    1.781440    0.057753   -0.003173   -0.098223
   11.200000    2.321829    2.065966    1.795095    0.205309    0.009790   -0.011879
   11.300000    2.020495    1.689556    1.689611    0.129970    0.074177    0.022058
   11.400000    2.033762    1.636213    1.726873    0.072373    0.077074    0.027415
   11.500000    1.880683    1.526475    1.530938    0.121256    0.149671    0.077885
   12.000000    1.859892    1.405711    1.484564    0.103229    0.054016   -0.022749
   12.500000    1.608604    1.366615    1.269179    0.026384   -0.009884    0.077068
   13.000000    1.284688    1.221265    1.069307   -0.038373   -0.005235   -0.001674
   13.500000    1.122479    1.046640    1.060649   -0.031307    0.004938   -0.005767
   14.000000    0.994100    0.997122    0.978164    0.011289    0.005931    0.034741
   14.500000    0.921461    0.914632    0.920332    0.054236    0.000410    0.019287
   15.000000    0.857586    0.841811    0.804826    0.031739   -0.015993   -0.005644
   15.500000    0.858494    0.749846    0.706104    0.005732   -0.033277   -0.008338
   16.000000    0.787023    0.720902    0.746869    0.004446   -0.005809    0.005046
   16.500000    0.717781    0.626288    0.646201    0.004492    0.011459    0.000394
   17.000000    0.611244    0.615544    0.613653    0.018948   -0.008837    0.004088
   17.500000    0.561789    0.559010    0.556463   -0.004747   -0.027243    0.017620
   18.000000    0.579642    0.551957    0.529057   -0.015294    0.000986   -0.000451
   18.500000    0.486602    0.537977    0.518134   -0.010352   -0.017189   -0.019616
   19.000000    0.448220    0.479544    0.474917   -0.012785   -0.016501   -0.022251
   19.500000    0.429910    0.420101    0.450242   -0.007007   -0.005521    0.000283
   20.000000    0.418479    0.391793    0.430537    0.005792   -0.022662   -0.002329
   20.500000    0.416897    0.420796    0.399903   -0.005610   -0.015046    0.018549
   21.000000    0.382404    0.387846    0.390728    0.010740   -0.005700    0.005468
   21.500000    0.318773    0.356515    0.354832    0.013032   -0.010847   -0.003541
   22.000000    0.300463    0.336107    0.327389    0.021878    0.008123   -0.001186
   22.500000    0.290604    0.318504    0.319793    0.017259    0.004466    0.001071
   23.000000    0.261691    0.295665    0.300670    0.006157    0.003289    0.001601
   23.500000    0.390933    0.459347    0.418700   -0.012197    0.018578    0.001862
```

Every transition under 30 eV was moved up by the 0.382 eV that brings the gap to HSE06's, with its dipole kept, and ε₁ was found again. That takes the mean static permittivity from 6.45 to 6.02, with principal values from 5.35 to 6.70.

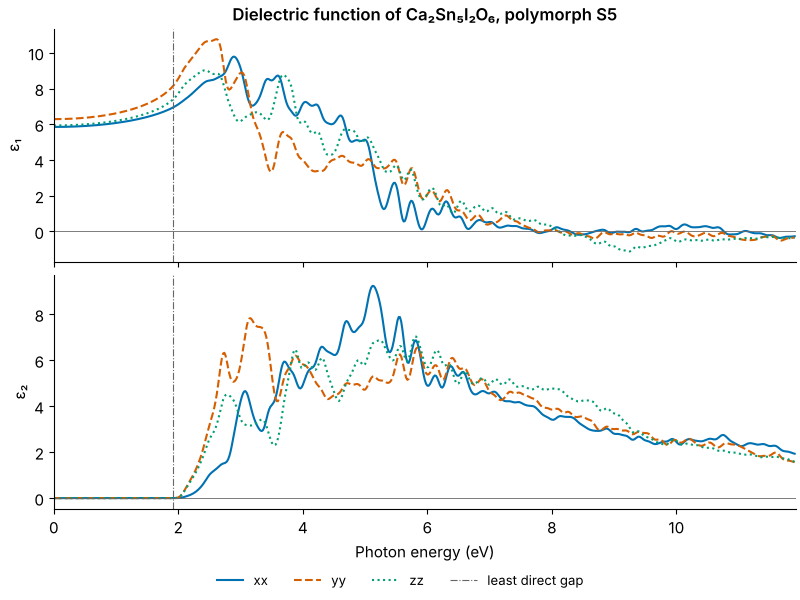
The real (top) and imaginary (bottom) diagonal parts of the dielectric tensor from independent transitions in r²SCAN+rVV10, moved up by 0.38 eV to HSE06's gap, smoothed by 0.05 eV.

The table gives the tensor that results, in the axes above, each value as a mean over 0.02 eV. The complex index is n + ik = √ε, the absorption coefficient is α = 4πk/λ, and the reflectance face on is |(√ε − 1)/(√ε + 1)|². In the table n, k and α are those of the mean of the tensor's diagonal, and R is the mean over its three principal polarisations.

| Energy (eV) | ε₁ xx | ε₁ yy | ε₁ zz | ε₁ xy | ε₁ xz | ε₁ yz | ε₂ xx | ε₂ yy | ε₂ zz | ε₂ xy | ε₂ xz | ε₂ yz | n | k | α (1/µm) | R (%) |
| --- | --- | --- | --- | --- | --- | --- | --- | --- | --- | --- | --- | --- | --- | --- | --- | --- |
| 0.0 | 5.85 | 6.29 | 5.93 | -0.27 | 0.18 | 0.55 | 0.00 | 0.00 | 0.00 | 0.00 | 0.00 | 0.00 | 2.454 | 0.000 | 0.00 | 17.7 |
| 0.5 | 5.90 | 6.36 | 5.99 | -0.28 | 0.18 | 0.57 | 0.00 | 0.00 | 0.00 | 0.00 | 0.00 | 0.00 | 2.467 | 0.000 | 0.00 | 17.8 |
| 1.0 | 6.07 | 6.61 | 6.19 | -0.30 | 0.20 | 0.65 | 0.00 | 0.00 | 0.00 | 0.00 | 0.00 | 0.00 | 2.508 | 0.000 | 0.00 | 18.4 |
| 1.1 | 6.12 | 6.69 | 6.25 | -0.31 | 0.20 | 0.68 | 0.00 | 0.00 | 0.00 | 0.00 | 0.00 | 0.00 | 2.521 | 0.000 | 0.00 | 18.6 |
| 1.2 | 6.18 | 6.78 | 6.32 | -0.32 | 0.21 | 0.71 | 0.00 | 0.00 | 0.00 | 0.00 | 0.00 | 0.00 | 2.535 | 0.000 | 0.00 | 18.8 |
| 1.3 | 6.25 | 6.88 | 6.41 | -0.33 | 0.21 | 0.75 | 0.00 | 0.00 | 0.00 | 0.00 | 0.00 | 0.00 | 2.552 | 0.000 | 0.00 | 19.0 |
| 1.4 | 6.32 | 7.00 | 6.50 | -0.35 | 0.22 | 0.79 | 0.00 | 0.00 | 0.00 | 0.00 | 0.00 | 0.00 | 2.571 | 0.000 | 0.00 | 19.3 |
| 1.5 | 6.41 | 7.14 | 6.61 | -0.36 | 0.23 | 0.85 | 0.00 | 0.00 | 0.00 | 0.00 | 0.00 | 0.00 | 2.592 | 0.000 | 0.00 | 19.5 |
| 1.6 | 6.51 | 7.31 | 6.74 | -0.38 | 0.23 | 0.92 | 0.00 | 0.00 | 0.00 | 0.00 | 0.00 | 0.00 | 2.617 | 0.000 | 0.00 | 19.9 |
| 1.7 | 6.62 | 7.51 | 6.89 | -0.41 | 0.24 | 1.00 | 0.00 | 0.00 | 0.00 | 0.00 | 0.00 | 0.00 | 2.647 | 0.000 | 0.00 | 20.3 |
| 1.8 | 6.75 | 7.75 | 7.08 | -0.44 | 0.25 | 1.12 | 0.00 | 0.00 | 0.00 | 0.00 | 0.00 | 0.00 | 2.682 | 0.000 | 0.00 | 20.7 |
| 1.9 | 6.91 | 8.06 | 7.33 | -0.48 | 0.25 | 1.27 | 0.00 | 0.00 | 0.00 | 0.00 | 0.00 | 0.00 | 2.726 | 0.000 | 0.00 | 21.3 |
| 2.0 | 7.10 | 8.51 | 7.69 | -0.55 | 0.25 | 1.53 | 0.00 | 0.00 | 0.00 | 0.00 | 0.00 | 0.00 | 2.787 | 0.000 | 0.00 | 22.0 |
| 2.1 | 7.37 | 9.21 | 8.26 | -0.66 | 0.23 | 1.98 | 0.05 | 0.34 | 0.31 | -0.07 | -0.06 | 0.31 | 2.878 | 0.041 | 0.87 | 23.1 |
| 2.2 | 7.64 | 9.60 | 8.52 | -0.70 | 0.30 | 2.09 | 0.14 | 0.80 | 0.73 | -0.15 | -0.12 | 0.73 | 2.931 | 0.095 | 2.12 | 23.8 |
| 2.3 | 7.97 | 10.07 | 8.80 | -0.75 | 0.40 | 2.20 | 0.30 | 1.33 | 1.19 | -0.25 | -0.16 | 1.16 | 2.996 | 0.157 | 3.67 | 24.7 |
| 2.4 | 8.30 | 10.56 | 8.99 | -0.80 | 0.59 | 2.15 | 0.59 | 2.07 | 1.76 | -0.39 | -0.15 | 1.67 | 3.056 | 0.241 | 5.85 | 25.6 |
| 2.5 | 8.47 | 10.62 | 8.87 | -0.75 | 0.64 | 1.88 | 1.15 | 3.28 | 2.81 | -0.51 | 0.20 | 2.29 | 3.078 | 0.392 | 9.93 | 26.4 |
| 2.6 | 8.54 | 10.78 | 8.84 | -0.75 | 0.57 | 1.79 | 1.24 | 4.07 | 2.97 | -0.69 | 0.10 | 2.56 | 3.096 | 0.446 | 11.74 | 26.8 |
| 2.7 | 8.74 | 10.70 | 8.90 | -0.53 | 0.67 | 1.51 | 1.58 | 6.68 | 4.28 | -1.19 | 0.05 | 3.64 | 3.145 | 0.665 | 18.20 | 28.5 |
| 2.8 | 9.16 | 7.52 | 7.20 | -0.02 | 0.88 | 0.00 | 1.42 | 5.34 | 4.49 | -0.25 | 0.55 | 3.56 | 2.895 | 0.648 | 18.39 | 26.9 |
| 2.9 | 10.03 | 8.41 | 6.43 | -0.86 | 0.23 | -0.64 | 2.93 | 5.01 | 4.36 | -0.32 | 0.61 | 3.39 | 2.961 | 0.692 | 20.35 | 27.9 |
| 3.0 | 9.30 | 9.05 | 6.08 | -0.97 | 0.17 | -1.09 | 4.19 | 5.72 | 3.35 | -1.11 | 0.07 | 2.72 | 2.950 | 0.749 | 22.77 | 27.4 |
| 3.1 | 7.49 | 8.58 | 6.50 | -0.34 | 0.76 | -1.37 | 4.87 | 7.82 | 3.19 | -1.89 | -0.13 | 2.65 | 2.892 | 0.915 | 28.76 | 28.1 |
| 3.2 | 6.99 | 6.28 | 6.69 | 0.66 | 1.12 | -1.50 | 3.50 | 7.63 | 3.11 | -1.48 | 0.37 | 1.79 | 2.722 | 0.872 | 28.30 | 26.7 |
| 3.3 | 7.43 | 5.80 | 6.77 | 1.06 | 1.10 | -1.16 | 3.00 | 7.45 | 3.35 | -0.71 | 0.80 | 2.04 | 2.718 | 0.846 | 28.30 | 26.6 |
| 3.4 | 8.91 | 4.49 | 6.19 | 0.88 | 0.81 | -1.77 | 2.83 | 7.75 | 3.62 | -0.20 | 1.22 | 2.33 | 2.701 | 0.876 | 30.18 | 27.8 |
| 3.5 | 8.19 | 2.95 | 6.51 | 0.35 | 0.62 | -2.56 | 3.85 | 5.33 | 2.25 | 0.17 | 0.91 | 1.47 | 2.539 | 0.750 | 26.62 | 25.9 |
| 3.6 | 9.00 | 5.02 | 8.15 | -0.30 | 0.91 | -2.23 | 4.52 | 3.68 | 2.30 | -0.04 | 1.17 | 0.45 | 2.790 | 0.627 | 22.88 | 24.7 |
| 3.7 | 7.67 | 5.81 | 9.09 | -0.09 | 0.86 | -1.68 | 6.13 | 5.36 | 4.35 | -0.64 | 2.13 | 0.11 | 2.891 | 0.913 | 34.25 | 27.8 |
| 3.8 | 7.02 | 5.51 | 8.79 | 0.60 | -0.04 | -0.58 | 5.39 | 5.46 | 5.19 | -0.38 | 2.15 | 0.60 | 2.828 | 0.945 | 36.41 | 27.7 |
| 3.9 | 6.07 | 4.26 | 6.05 | 0.02 | -0.88 | -2.03 | 4.93 | 6.42 | 6.99 | 0.27 | 1.83 | 1.58 | 2.613 | 1.171 | 46.27 | 28.8 |
| 4.0 | 7.39 | 4.30 | 6.66 | -0.49 | -1.07 | -2.08 | 4.76 | 5.89 | 5.33 | -0.36 | 1.73 | 0.38 | 2.667 | 0.999 | 40.49 | 27.8 |
| 4.1 | 7.14 | 3.55 | 5.56 | 0.04 | -1.77 | -2.25 | 5.70 | 5.51 | 5.96 | -0.60 | 1.37 | 0.16 | 2.578 | 1.110 | 46.11 | 28.5 |
| 4.2 | 7.11 | 3.20 | 5.42 | -0.13 | -2.12 | -2.04 | 5.52 | 5.02 | 5.24 | -0.42 | 0.34 | -0.41 | 2.517 | 1.045 | 44.50 | 26.7 |
| 4.3 | 6.23 | 3.22 | 5.58 | -0.54 | -1.59 | -1.95 | 7.16 | 5.01 | 6.67 | -0.64 | -0.73 | -0.98 | 2.554 | 1.230 | 53.61 | 28.0 |
| 4.4 | 6.11 | 3.86 | 4.48 | 0.03 | -0.82 | -0.95 | 6.29 | 3.94 | 4.97 | -0.79 | -0.03 | -0.46 | 2.430 | 1.042 | 46.47 | 24.1 |
| 4.5 | 5.94 | 4.08 | 4.31 | 0.19 | -0.65 | -1.32 | 6.14 | 4.45 | 4.57 | -1.08 | -0.36 | -0.38 | 2.422 | 1.043 | 47.59 | 24.2 |
| 4.6 | 6.76 | 4.28 | 5.36 | 0.59 | -0.22 | -1.13 | 6.45 | 4.46 | 3.99 | -1.07 | 0.00 | -0.52 | 2.535 | 0.980 | 45.67 | 24.5 |
| 4.7 | 5.47 | 4.03 | 5.71 | 1.05 | -0.52 | -1.20 | 8.11 | 5.15 | 5.31 | -1.02 | 0.16 | -0.38 | 2.557 | 1.211 | 57.68 | 27.7 |
| 4.8 | 5.03 | 3.90 | 5.81 | 1.29 | -0.72 | -1.44 | 7.02 | 4.89 | 5.51 | -0.48 | -0.21 | -0.41 | 2.502 | 1.160 | 56.44 | 26.8 |
| 4.9 | 5.07 | 3.69 | 5.03 | 1.11 | -0.37 | -1.27 | 7.64 | 5.08 | 6.42 | 0.06 | 0.02 | -0.92 | 2.496 | 1.278 | 63.47 | 27.9 |
| 5.0 | 5.57 | 3.98 | 5.40 | 1.03 | -0.75 | -1.19 | 7.36 | 4.31 | 5.29 | 0.29 | -0.28 | -1.07 | 2.502 | 1.130 | 57.25 | 25.6 |
| 5.1 | 4.20 | 4.12 | 5.16 | 0.50 | -0.27 | -0.75 | 9.32 | 5.38 | 6.74 | 0.34 | -0.48 | -1.47 | 2.543 | 1.404 | 72.60 | 29.4 |
| 5.2 | 2.18 | 3.35 | 4.24 | 0.50 | 0.40 | -0.06 | 8.71 | 4.96 | 6.49 | 0.39 | 0.04 | -0.83 | 2.315 | 1.451 | 76.46 | 29.1 |
| 5.3 | 0.65 | 3.36 | 3.12 | 0.08 | -0.26 | -0.53 | 7.36 | 5.23 | 6.65 | 0.27 | 0.37 | -0.67 | 2.147 | 1.494 | 80.24 | 29.6 |
| 5.4 | 2.18 | 3.74 | 3.05 | 0.40 | -0.35 | -0.50 | 6.05 | 4.96 | 6.09 | 0.12 | 0.31 | -0.87 | 2.171 | 1.312 | 71.81 | 26.3 |
| 5.5 | 3.10 | 4.37 | 4.10 | 0.04 | -0.52 | -0.58 | 7.57 | 5.89 | 6.23 | 0.46 | 0.32 | -1.09 | 2.395 | 1.370 | 76.37 | 28.5 |
| 5.6 | -0.29 | 2.07 | 2.46 | -0.15 | -0.60 | 0.14 | 7.78 | 6.36 | 6.92 | -0.02 | 0.14 | -1.24 | 2.070 | 1.695 | 96.20 | 32.8 |
| 5.7 | 1.74 | 3.47 | 3.74 | -0.01 | -0.75 | 0.03 | 5.31 | 4.72 | 5.53 | -0.34 | 0.01 | -0.53 | 2.117 | 1.225 | 70.76 | 25.0 |
| 5.8 | 1.22 | 3.33 | 2.81 | 0.03 | -0.37 | -0.13 | 7.52 | 6.86 | 7.65 | 0.07 | -0.32 | -0.83 | 2.258 | 1.626 | 95.60 | 32.1 |
| 5.9 | -0.27 | 1.59 | 1.70 | 0.36 | -0.33 | -0.01 | 5.97 | 6.29 | 6.46 | -0.34 | -0.10 | -0.70 | 1.914 | 1.630 | 97.49 | 31.7 |
| 6.0 | 0.86 | 2.19 | 2.15 | 0.64 | -0.30 | 0.01 | 4.54 | 5.01 | 5.35 | 0.07 | 0.01 | -0.43 | 1.870 | 1.328 | 80.76 | 25.7 |
| 6.1 | 1.60 | 2.40 | 2.71 | 0.43 | -0.54 | -0.21 | 5.31 | 5.57 | 6.00 | 0.20 | 0.19 | -0.78 | 2.036 | 1.381 | 85.41 | 26.9 |
| 6.2 | 0.70 | 1.26 | 1.18 | 0.21 | -0.72 | 0.27 | 4.68 | 5.36 | 6.32 | -0.12 | -0.06 | -0.71 | 1.816 | 1.502 | 94.36 | 28.6 |
| 6.3 | 2.16 | 2.69 | 1.86 | 0.43 | -0.60 | 0.06 | 5.34 | 5.35 | 5.62 | 0.24 | -0.48 | -0.84 | 2.014 | 1.350 | 86.18 | 26.2 |
| 6.4 | 0.77 | 1.66 | 0.65 | 0.13 | -0.28 | 0.61 | 6.00 | 6.42 | 5.66 | 0.28 | -0.53 | -0.73 | 1.890 | 1.595 | 103.45 | 30.7 |
| 6.5 | 0.89 | 1.01 | 1.64 | 0.09 | -0.26 | 0.55 | 5.09 | 5.47 | 4.72 | 0.17 | -0.32 | -0.18 | 1.790 | 1.423 | 93.75 | 27.2 |
| 6.6 | 0.17 | 0.94 | 1.49 | 0.09 | -0.19 | 0.42 | 5.94 | 6.06 | 6.09 | 0.12 | -0.22 | -0.05 | 1.865 | 1.616 | 108.10 | 31.3 |
| 6.7 | 0.24 | 0.46 | 1.11 | 0.08 | -0.07 | 0.05 | 4.65 | 5.27 | 4.88 | 0.08 | -0.38 | -0.03 | 1.669 | 1.478 | 100.36 | 28.3 |
| 6.8 | 0.74 | 1.23 | 1.55 | 0.19 | -0.20 | -0.22 | 4.47 | 4.95 | 5.03 | 0.08 | -0.19 | -0.14 | 1.751 | 1.376 | 94.83 | 26.1 |
| 6.9 | 0.60 | 0.65 | 1.28 | 0.05 | -0.10 | 0.04 | 4.84 | 5.43 | 5.55 | 0.19 | -0.38 | -0.60 | 1.758 | 1.499 | 104.86 | 28.6 |
| 7.0 | 0.62 | 0.52 | 1.32 | -0.01 | -0.17 | 0.43 | 4.45 | 4.53 | 4.68 | 0.06 | -0.19 | -0.45 | 1.650 | 1.380 | 97.87 | 26.1 |
| 7.1 | 0.26 | 0.43 | 1.02 | 0.03 | -0.11 | 0.40 | 4.73 | 4.46 | 5.38 | 0.00 | -0.37 | -0.10 | 1.652 | 1.470 | 105.79 | 28.2 |
| 7.2 | 0.21 | 0.81 | 0.97 | 0.13 | -0.03 | 0.18 | 4.33 | 4.23 | 4.85 | -0.04 | -0.15 | -0.05 | 1.609 | 1.388 | 101.29 | 26.4 |
| 7.3 | 0.42 | 1.01 | 1.18 | 0.19 | -0.21 | 0.09 | 4.21 | 4.71 | 5.27 | 0.12 | -0.28 | -0.21 | 1.685 | 1.403 | 103.81 | 26.7 |
| 7.4 | 0.27 | 0.50 | 0.49 | 0.22 | -0.01 | 0.17 | 4.00 | 4.27 | 4.67 | 0.15 | -0.36 | -0.27 | 1.542 | 1.398 | 104.85 | 26.7 |
| 7.5 | 0.09 | 0.13 | 0.65 | 0.07 | 0.07 | 0.34 | 4.19 | 4.57 | 4.93 | 0.32 | -0.30 | -0.30 | 1.559 | 1.463 | 111.24 | 28.3 |
| 7.6 | 0.12 | 0.27 | 0.57 | -0.14 | 0.08 | 0.17 | 4.10 | 4.69 | 4.87 | 0.18 | -0.18 | -0.12 | 1.563 | 1.457 | 112.26 | 28.1 |
| 7.7 | 0.00 | 0.26 | 0.68 | -0.16 | 0.04 | 0.51 | 4.06 | 4.37 | 4.66 | -0.05 | -0.16 | -0.35 | 1.531 | 1.425 | 111.23 | 27.5 |
| 7.8 | -0.16 | -0.18 | 0.35 | -0.06 | 0.09 | 0.50 | 3.70 | 4.01 | 4.89 | 0.00 | -0.23 | -0.02 | 1.450 | 1.449 | 114.52 | 28.6 |
| 7.9 | 0.08 | 0.19 | 0.52 | -0.08 | 0.10 | 0.44 | 3.51 | 3.94 | 4.54 | -0.13 | -0.08 | 0.20 | 1.461 | 1.368 | 109.52 | 26.5 |
| 8.0 | 0.05 | 0.09 | 0.25 | 0.11 | 0.05 | 0.02 | 3.34 | 3.77 | 4.79 | -0.18 | -0.18 | 0.32 | 1.432 | 1.385 | 112.30 | 26.8 |
| 8.1 | 0.33 | 0.01 | 0.17 | 0.18 | 0.11 | 0.07 | 3.66 | 4.05 | 4.75 | -0.13 | -0.08 | 0.11 | 1.471 | 1.412 | 115.93 | 27.3 |
| 8.2 | 0.09 | 0.02 | -0.26 | 0.19 | 0.03 | 0.04 | 3.54 | 3.53 | 4.62 | 0.14 | 0.01 | -0.02 | 1.387 | 1.404 | 116.69 | 27.6 |
| 8.3 | -0.04 | -0.47 | -0.25 | -0.05 | -0.01 | -0.08 | 3.53 | 3.74 | 4.32 | 0.15 | -0.16 | 0.01 | 1.345 | 1.437 | 120.86 | 28.8 |
| 8.4 | -0.25 | -0.12 | -0.34 | 0.08 | 0.03 | 0.20 | 3.36 | 3.51 | 4.18 | 0.00 | 0.01 | 0.11 | 1.315 | 1.401 | 119.28 | 28.1 |
| 8.5 | -0.15 | -0.20 | -0.16 | 0.03 | -0.08 | -0.05 | 3.22 | 3.70 | 4.35 | 0.01 | -0.07 | 0.17 | 1.340 | 1.402 | 120.75 | 27.9 |
| 8.6 | -0.08 | -0.12 | -0.32 | 0.02 | 0.00 | -0.15 | 2.95 | 3.36 | 4.19 | 0.08 | -0.16 | 0.00 | 1.290 | 1.356 | 118.19 | 27.0 |
| 8.7 | 0.05 | -0.50 | -0.71 | -0.05 | -0.11 | -0.01 | 2.90 | 3.04 | 4.00 | -0.06 | -0.08 | -0.13 | 1.215 | 1.364 | 120.27 | 28.0 |
| 8.8 | 0.09 | -0.04 | -0.62 | 0.03 | 0.01 | 0.15 | 2.90 | 2.86 | 3.63 | -0.03 | -0.27 | -0.05 | 1.214 | 1.289 | 115.01 | 25.8 |
| 8.9 | -0.07 | -0.22 | -0.86 | -0.01 | 0.07 | 0.12 | 3.16 | 3.25 | 4.17 | -0.08 | -0.15 | -0.03 | 1.258 | 1.402 | 126.44 | 28.5 |
| 9.0 | -0.02 | -0.04 | -0.75 | 0.02 | 0.14 | -0.01 | 2.70 | 2.96 | 3.58 | -0.09 | -0.21 | 0.00 | 1.188 | 1.297 | 118.27 | 26.3 |
| 9.1 | -0.12 | -0.26 | -1.20 | 0.25 | 0.15 | 0.05 | 2.82 | 2.94 | 3.57 | -0.03 | 0.03 | 0.04 | 1.146 | 1.356 | 125.05 | 28.7 |
| 9.2 | 0.02 | -0.10 | -0.97 | 0.06 | -0.03 | 0.06 | 2.90 | 3.19 | 3.46 | 0.02 | -0.01 | 0.12 | 1.194 | 1.333 | 124.31 | 27.5 |
| 9.3 | 0.10 | -0.07 | -1.01 | 0.04 | 0.09 | 0.02 | 2.39 | 2.63 | 2.63 | 0.04 | -0.11 | 0.07 | 1.059 | 1.204 | 113.53 | 25.8 |
| 9.4 | 0.09 | -0.17 | -0.91 | 0.01 | 0.09 | -0.08 | 2.89 | 3.04 | 3.14 | -0.08 | -0.03 | -0.06 | 1.164 | 1.299 | 123.78 | 27.0 |
| 9.5 | 0.12 | -0.12 | -0.74 | 0.02 | 0.02 | -0.09 | 2.43 | 2.80 | 2.60 | -0.04 | 0.00 | -0.05 | 1.089 | 1.197 | 115.21 | 25.1 |
| 9.6 | -0.01 | -0.55 | -0.84 | 0.11 | 0.00 | 0.04 | 2.40 | 2.71 | 2.57 | -0.11 | -0.02 | -0.12 | 1.033 | 1.238 | 120.47 | 27.1 |
| 9.7 | 0.26 | -0.13 | -0.75 | 0.12 | -0.01 | 0.06 | 2.35 | 2.64 | 2.43 | -0.02 | -0.03 | 0.03 | 1.066 | 1.160 | 114.06 | 24.4 |
| 9.8 | 0.25 | -0.41 | -0.56 | 0.12 | -0.02 | -0.02 | 2.56 | 2.46 | 2.38 | 0.01 | -0.05 | -0.03 | 1.058 | 1.166 | 115.83 | 24.8 |
| 9.9 | 0.48 | 0.15 | -0.23 | 0.15 | -0.06 | -0.03 | 2.56 | 2.29 | 2.40 | -0.05 | -0.16 | 0.00 | 1.130 | 1.069 | 107.27 | 20.7 |
| 10.0 | -0.02 | -0.24 | -0.66 | 0.11 | 0.04 | -0.09 | 2.41 | 2.63 | 2.58 | -0.02 | -0.08 | -0.07 | 1.061 | 1.197 | 121.33 | 25.4 |
| 10.1 | 0.49 | 0.11 | -0.41 | 0.19 | 0.02 | -0.14 | 2.33 | 2.39 | 2.26 | 0.02 | -0.12 | -0.10 | 1.092 | 1.064 | 108.90 | 21.3 |
| 10.2 | 0.30 | -0.08 | -0.51 | 0.20 | 0.03 | 0.01 | 2.74 | 2.76 | 2.49 | 0.05 | -0.10 | -0.34 | 1.134 | 1.175 | 121.52 | 24.0 |
| 10.3 | 0.28 | -0.26 | -0.40 | 0.19 | 0.09 | 0.11 | 2.48 | 2.37 | 2.24 | 0.08 | -0.04 | -0.18 | 1.058 | 1.117 | 116.59 | 23.2 |
| 10.4 | 0.28 | -0.14 | -0.57 | 0.15 | 0.00 | 0.09 | 2.40 | 2.21 | 2.19 | 0.16 | -0.07 | -0.11 | 1.032 | 1.099 | 115.83 | 23.2 |
| 10.5 | 0.34 | -0.03 | -0.43 | 0.10 | 0.03 | 0.10 | 2.62 | 2.51 | 2.21 | 0.15 | -0.12 | -0.15 | 1.097 | 1.114 | 118.57 | 22.6 |
| 10.6 | 0.10 | -0.38 | -0.58 | 0.02 | 0.10 | 0.18 | 2.54 | 2.33 | 2.19 | 0.18 | -0.09 | -0.16 | 1.020 | 1.153 | 123.88 | 24.8 |
| 10.7 | 0.34 | -0.04 | -0.40 | 0.03 | 0.13 | 0.27 | 2.71 | 2.15 | 2.01 | 0.05 | -0.07 | -0.07 | 1.062 | 1.078 | 116.93 | 22.2 |
| 10.8 | -0.19 | -0.22 | -0.48 | 0.08 | 0.08 | 0.18 | 2.73 | 2.51 | 2.09 | 0.06 | -0.03 | 0.08 | 1.040 | 1.175 | 128.61 | 25.3 |
| 10.9 | -0.12 | -0.24 | -0.37 | 0.08 | 0.05 | 0.12 | 2.42 | 2.30 | 1.94 | 0.16 | -0.02 | 0.04 | 0.997 | 1.113 | 122.94 | 24.0 |
| 11.0 | -0.19 | -0.43 | -0.46 | 0.04 | 0.04 | 0.10 | 2.23 | 2.28 | 1.94 | 0.15 | -0.05 | 0.04 | 0.954 | 1.127 | 125.66 | 25.2 |
| 11.1 | 0.09 | -0.46 | -0.33 | 0.01 | 0.03 | 0.11 | 2.32 | 2.13 | 1.87 | 0.13 | 0.02 | -0.02 | 0.971 | 1.084 | 121.99 | 23.6 |
| 11.2 | -0.05 | -0.46 | -0.37 | 0.01 | 0.01 | 0.14 | 2.40 | 1.96 | 1.88 | 0.04 | -0.14 | 0.06 | 0.951 | 1.095 | 124.33 | 24.5 |
| 11.3 | -0.13 | -0.50 | -0.47 | 0.10 | 0.17 | 0.06 | 2.32 | 1.81 | 1.84 | 0.09 | -0.08 | 0.08 | 0.911 | 1.093 | 125.15 | 25.3 |
| 11.4 | -0.12 | -0.27 | -0.24 | 0.01 | 0.05 | 0.05 | 2.45 | 1.93 | 1.84 | 0.17 | 0.00 | 0.00 | 0.968 | 1.071 | 123.69 | 23.0 |
| 11.5 | -0.18 | -0.22 | -0.33 | 0.06 | 0.16 | 0.08 | 2.20 | 1.78 | 1.76 | 0.09 | -0.04 | -0.01 | 0.918 | 1.043 | 121.51 | 23.1 |
| 11.6 | -0.30 | -0.35 | -0.29 | -0.02 | 0.09 | 0.16 | 2.35 | 2.13 | 1.87 | 0.19 | -0.04 | 0.03 | 0.956 | 1.107 | 130.13 | 24.3 |
| 11.7 | -0.35 | -0.53 | -0.35 | -0.10 | 0.14 | 0.13 | 1.96 | 1.64 | 1.67 | 0.10 | 0.02 | 0.08 | 0.836 | 1.052 | 124.76 | 25.5 |
| 11.8 | -0.29 | -0.34 | -0.41 | -0.02 | 0.13 | 0.10 | 2.02 | 1.64 | 1.68 | 0.09 | 0.05 | 0.09 | 0.857 | 1.039 | 124.21 | 24.5 |
| 11.9 | -0.24 | -0.31 | -0.30 | -0.07 | 0.07 | 0.05 | 1.91 | 1.54 | 1.57 | 0.11 | 0.09 | 0.16 | 0.841 | 0.995 | 120.03 | 23.5 |
| 12.0 | -0.26 | -0.34 | -0.36 | -0.07 | 0.03 | 0.03 | 1.96 | 1.58 | 1.66 | 0.06 | 0.06 | 0.09 | 0.850 | 1.020 | 124.03 | 24.0 |
| 12.5 | -0.33 | -0.18 | -0.32 | -0.03 | 0.08 | -0.02 | 1.73 | 1.44 | 1.52 | 0.09 | 0.03 | 0.11 | 0.810 | 0.965 | 122.30 | 23.0 |
| 13.0 | -0.39 | -0.26 | -0.28 | -0.10 | -0.03 | -0.01 | 1.66 | 1.31 | 1.30 | 0.02 | 0.09 | -0.02 | 0.757 | 0.941 | 123.98 | 23.8 |
| 13.5 | -0.33 | -0.12 | -0.13 | -0.01 | -0.01 | 0.03 | 1.27 | 1.21 | 1.05 | -0.08 | -0.02 | 0.01 | 0.707 | 0.832 | 113.85 | 21.6 |
| 14.0 | -0.24 | -0.10 | -0.10 | 0.05 | -0.01 | 0.01 | 1.17 | 1.04 | 1.04 | 0.02 | -0.01 | 0.04 | 0.688 | 0.787 | 111.72 | 20.6 |
| 14.5 | -0.13 | 0.02 | 0.00 | 0.04 | -0.04 | -0.01 | 1.01 | 1.01 | 0.96 | 0.07 | -0.01 | 0.03 | 0.692 | 0.718 | 105.55 | 18.2 |
| 15.0 | 0.01 | 0.04 | 0.01 | -0.02 | 0.00 | -0.01 | 0.92 | 0.87 | 0.88 | 0.04 | 0.03 | 0.02 | 0.673 | 0.659 | 100.24 | 16.7 |
| 15.5 | 0.12 | 0.10 | 0.07 | -0.04 | -0.03 | -0.02 | 0.85 | 0.79 | 0.77 | 0.04 | -0.03 | 0.01 | 0.672 | 0.596 | 93.63 | 14.7 |
| 16.0 | 0.09 | 0.17 | 0.18 | -0.01 | 0.04 | 0.00 | 0.94 | 0.80 | 0.78 | 0.02 | 0.00 | -0.03 | 0.707 | 0.594 | 96.35 | 13.4 |
| 16.5 | 0.06 | 0.18 | 0.17 | -0.03 | 0.02 | 0.00 | 0.79 | 0.73 | 0.72 | 0.02 | -0.01 | -0.01 | 0.667 | 0.557 | 93.20 | 13.6 |
| 17.0 | 0.10 | 0.24 | 0.20 | -0.01 | -0.01 | -0.03 | 0.73 | 0.62 | 0.68 | -0.03 | 0.01 | -0.01 | 0.665 | 0.509 | 87.66 | 12.2 |
| 17.5 | 0.17 | 0.25 | 0.25 | -0.02 | 0.01 | -0.02 | 0.61 | 0.60 | 0.62 | 0.01 | 0.00 | -0.02 | 0.663 | 0.463 | 82.15 | 11.1 |
| 18.0 | 0.22 | 0.34 | 0.30 | 0.00 | -0.01 | 0.00 | 0.59 | 0.56 | 0.56 | -0.02 | -0.01 | -0.02 | 0.681 | 0.418 | 76.34 | 9.3 |
| 18.5 | 0.23 | 0.38 | 0.34 | 0.00 | 0.00 | 0.00 | 0.53 | 0.53 | 0.53 | -0.02 | -0.01 | -0.02 | 0.683 | 0.387 | 72.62 | 8.5 |
| 19.0 | 0.32 | 0.41 | 0.40 | -0.01 | 0.00 | 0.01 | 0.46 | 0.51 | 0.52 | -0.03 | -0.01 | -0.01 | 0.708 | 0.352 | 67.80 | 7.0 |
| 19.5 | 0.38 | 0.39 | 0.40 | 0.02 | 0.02 | 0.01 | 0.44 | 0.47 | 0.45 | -0.03 | -0.01 | -0.01 | 0.703 | 0.322 | 63.60 | 6.4 |
| 20.0 | 0.41 | 0.45 | 0.43 | 0.03 | 0.00 | -0.01 | 0.45 | 0.41 | 0.43 | 0.00 | 0.01 | -0.01 | 0.723 | 0.297 | 60.27 | 5.4 |
| 20.5 | 0.40 | 0.48 | 0.46 | 0.02 | 0.01 | 0.02 | 0.41 | 0.42 | 0.44 | 0.02 | 0.00 | -0.03 | 0.728 | 0.291 | 60.53 | 5.2 |
| 21.0 | 0.42 | 0.51 | 0.49 | 0.02 | -0.01 | 0.01 | 0.41 | 0.41 | 0.41 | 0.01 | 0.00 | 0.00 | 0.740 | 0.275 | 58.54 | 4.7 |
| 21.5 | 0.45 | 0.54 | 0.52 | 0.01 | 0.00 | 0.01 | 0.38 | 0.39 | 0.37 | 0.01 | 0.00 | -0.01 | 0.752 | 0.252 | 55.00 | 4.0 |
| 22.0 | 0.50 | 0.58 | 0.55 | 0.00 | -0.01 | 0.02 | 0.32 | 0.36 | 0.34 | 0.01 | -0.01 | -0.01 | 0.770 | 0.222 | 49.41 | 3.3 |
| 22.5 | 0.55 | 0.63 | 0.61 | 0.00 | 0.01 | 0.00 | 0.29 | 0.33 | 0.33 | 0.01 | 0.00 | 0.00 | 0.799 | 0.199 | 45.42 | 2.5 |
| 23.0 | 0.60 | 0.67 | 0.67 | -0.01 | 0.01 | 0.02 | 0.26 | 0.31 | 0.30 | 0.01 | 0.00 | 0.00 | 0.822 | 0.177 | 41.21 | 1.9 |
| 23.5 | 0.71 | 0.78 | 0.76 | -0.02 | 0.01 | 0.01 | 0.26 | 0.32 | 0.33 | 0.00 | -0.01 | -0.01 | 0.882 | 0.171 | 40.77 | 1.2 |
| 24.0 | 0.69 | 0.72 | 0.71 | 0.01 | 0.01 | 0.01 | 0.41 | 0.47 | 0.43 | -0.02 | 0.00 | 0.01 | 0.878 | 0.250 | 60.78 | 2.2 |

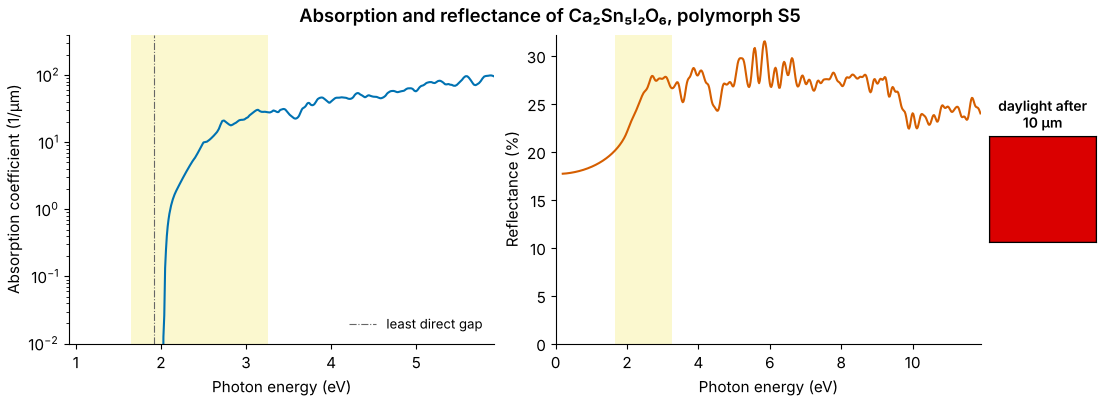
The absorption coefficient of the mean permittivity (left), and the reflectance face on as a mean over polarisations, smoothed by 0.05 eV (middle), moved up by 0.38 eV to HSE06's gap. Yellow marks the visible range. The square is the colour of daylight after 10 µm of the crystal, with no loss to reflection.

Daylight that has passed 10 µm of the crystal has the CIELAB coordinates L* 41, a* 84, b* 71, which is red. With no shift it has L* 0, a* 0, b* 0, which is black. Daylight and the eye are the CIE's standards, D65 and the observer of 1931.

These are the most prominent peaks of the mean ε₂ between bands below 12 eV, after smoothing by 0.1 eV. The shares are those of the transitions within 0.25 eV of each, by the shells on which they start and end.

| Energy (eV) | ε₂ | Largest shares |
| --- | --- | --- |
| 3.14 | 4.86 | O p → Sn p 20%, Sn s → Sn p 13% and I p → Sn p 9% |
| 5.16 | 6.83 | O p → Sn p 21% and I p → Sn p 14% |

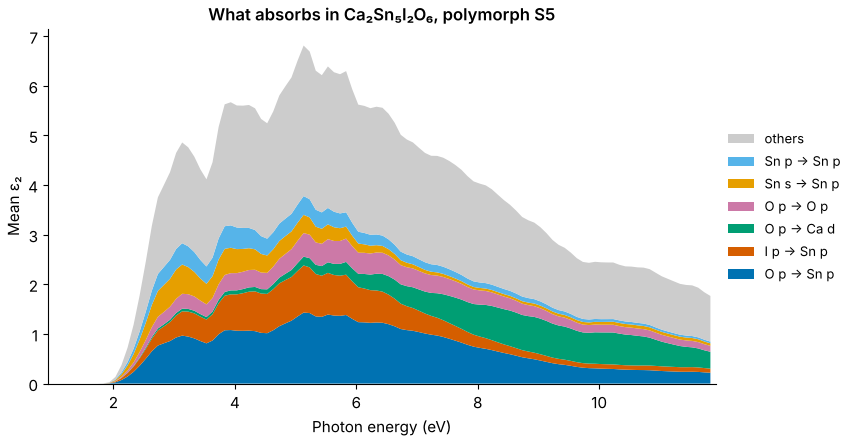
The mean ε₂, moved up by 0.38 eV to HSE06's gap, smoothed by 0.1 eV and split by the shells on which its transitions start and end. The shares are those at the coarser mesh's points, by the states' weights in the atoms' spheres.

#### Energy loss and films

A fast electron loses energy in proportion to −Im(1/ε), which peaks at a plasmon, where ε₁ passes through zero. A peak at which ε₁ stays far from zero comes from transitions between bands, and the main plasmon can lie above the range shown. Local fields, which are left out, move such peaks, and transitions above 30 eV count here only by their static part.

A free-standing film of thickness d passes the share |(1 − r²) e^(iδ) / (1 − r² e^(2iδ))|² of the light, with r = (√ε − 1)/(√ε + 1) and δ = 2π √ε d/λ. The table gives it in %, for the mean permittivity.

| Wavelength (nm) | 50 nm | 200 nm | 1000 nm |
| --- | --- | --- | --- |
| 193 | 0.5 | 0.0 | 0.0 |
| 248 | 3.8 | 0.0 | 0.0 |
| 355 | 17.1 | 0.3 | 0.0 |
| 405 | 15.7 | 0.3 | 0.0 |
| 486 | 27.3 | 6.4 | 0.0 |
| 589 | 37.3 | 73.5 | 23.7 |
| 656 | 43.7 | 48.4 | 52.8 |
| 1064 | 65.5 | 97.4 | 64.5 |
| 1550 | 79.8 | 53.0 | 71.0 |
| 2500 | 91.0 | 51.3 | 99.3 |

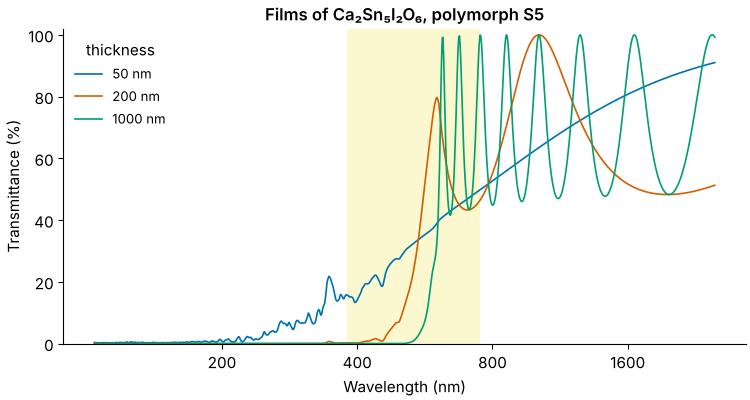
The transmittance of free-standing films of fine grains, with their interference fringes, moved up by 0.38 eV to HSE06's gap. Yellow marks the visible range.

#### Refractive index

Under the gap the principal indices are the roots of the tensor's eigenvalues, and the birefringence is the greatest less the least. The lattice's part, which lowers the index in the infrared, is left out.

| Wavelength (nm) | Least | Middle | Greatest | Mean | Birefringence |
| --- | --- | --- | --- | --- | --- |
| 1064 | 2.360 | 2.521 | 2.697 | 2.526 | 0.337 |
| 1550 | 2.334 | 2.484 | 2.636 | 2.485 | 0.302 |
| 2500 | 2.320 | 2.465 | 2.606 | 2.464 | 0.285 |
| 5000 | 2.314 | 2.456 | 2.593 | 2.454 | 0.278 |

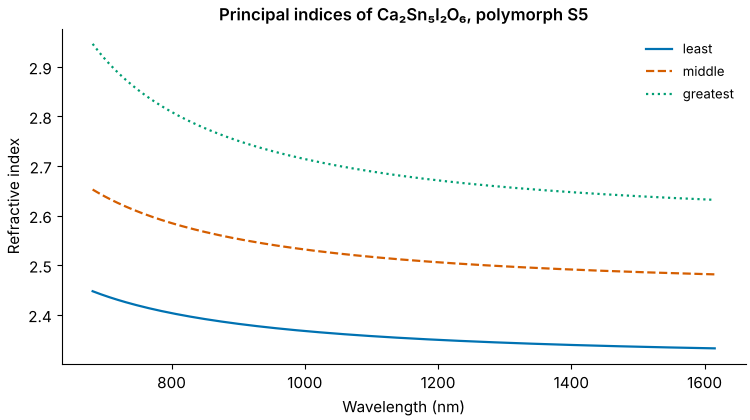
The three principal refractive indices where the crystal doesn't absorb by direct transitions, moved up by 0.38 eV to HSE06's gap. The lattice's part is left out.

Up to 1.44 eV the mean permittivity fits Sellmeier's form n² = 3.4862 + 2.5361 λ²/(λ² − 0.14708), with λ in µm, and misses by 2.3e-04 as a root mean square. From it come the group index, n − λ dn/dλ, and the dispersion of the group velocity, λ³/(2πc²) d²n/dλ². The lattice's part, which turns the dispersion negative in the infrared, is left out.

| Wavelength (nm) | Index | Group index | Dispersion (fs²/mm) |
| --- | --- | --- | --- |
| 1064 | 2.530 | 2.702 | 1144 |
| 1550 | 2.488 | 2.558 | 628 |
| 2500 | 2.466 | 2.492 | 347 |

#### Excitons

The band structure's run gave the edges' curvatures along x, y and z, as inverse masses in units of the free electron's: 1.491, 1.554, 0.924 for holes and 1.743, 0.997, 1.879 for electrons. Their means are 1.323 and 1.540, so the reduced mass is μ = 1/(1.323 + 1.540) = 0.349. With the electronic permittivity ε = 6.02, the hydrogen model binds an exciton by 13.606 eV × μ/ε² = 131 meV, at a radius of 0.529 Å × ε/μ = 9.1 Å. The model leaves out the masses' anisotropy, and the lattice's own screening, which would lower the binding. kT at 300 K is 25.9 meV.

#### As a solar absorber

A film of thickness d with a mirror behind it absorbs the share 1 − exp(−2αd) of each energy in the standard spectrum AM1.5G (ASTM G173, 1000 W/m²), which gives its short-circuit current J. Its dark current is taken as the emission of a perfect absorber with its gap of 1.9190 eV, without spin–orbit coupling, at 300 K: J₀ = 2πq (kT)³ (x² + 2x + 2) exp(−x)/(h³c²) = 8.96e-27 mA/cm², with q the electron's charge and x the gap over kT. So a weak edge lowers the current, and isn't allowed to raise the open-circuit voltage, V = kT ln(J/J₀ + 1)/q. The efficiency is the greatest power on the diode's curve, J × V × the fill factor, over the sunlight's. All the sunlight above the gap would give 16.5 mA/cm² and 24.6%, which is Shockley and Queisser's limit. Defects, reflection and transport are left out.

| Thickness (nm) | J (mA/cm²) | Share of the light above the gap (%) | V (V) | Fill factor | Efficiency (%) |
| --- | --- | --- | --- | --- | --- |
| 50 | 7.08 | 43 | 1.601 | 0.918 | 10.4 |
| 100 | 9.13 | 55 | 1.608 | 0.919 | 13.5 |
| 200 | 10.77 | 65 | 1.612 | 0.919 | 15.9 |
| 500 | 12.31 | 75 | 1.615 | 0.919 | 18.3 |
| 1000 | 12.99 | 79 | 1.617 | 0.919 | 19.3 |
| 2000 | 13.36 | 81 | 1.618 | 0.919 | 19.9 |
| 5000 | 13.62 | 83 | 1.618 | 0.919 | 20.3 |

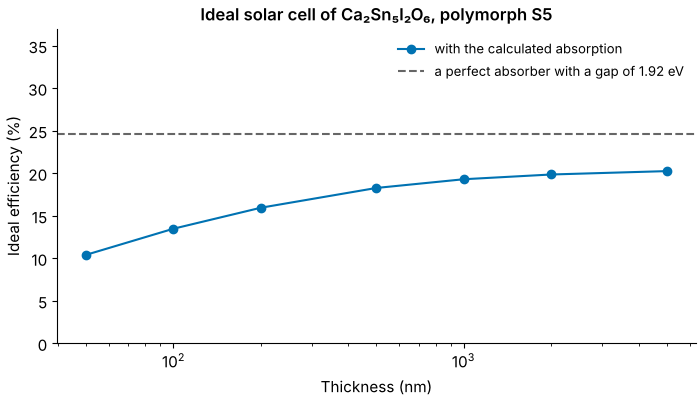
An ideal solar cell's efficiency against the film's thickness, with two passes of the light and a perfect absorber's dark current.

#### Error bars

Each value was found again from the coarser mesh's spectrum, and with the gap raised by its own error bar. Its error bar is the root of the sum of the two changes' squares. That covers the sampling of the Brillouin zone alone. The last column has each value with r²SCAN+rVV10's own gap, and so shows how much it hangs on the functional. Neither covers excitons, local fields or the lattice's motion.

|  | Finer mesh | Coarser mesh | Gap raised by its error bar | ± | With no shift |
| --- | --- | --- | --- | --- | --- |
| Mean electronic permittivity after the shift | 6.022 | 6.024 | 6.006 | 0.016 | 6.446 |
| Least principal permittivity | 5.347 | 5.349 | 5.335 | 0.012 | 5.656 |
| Greatest principal permittivity | 6.699 | 6.703 | 6.679 | 0.021 | 7.254 |
| Mean index at 1064 nm | 2.5262 | 2.5260 | 2.5220 | 0.0042 | 2.6438 |
| Birefringence at 1064 nm without local fields | 0.3367 | 0.3356 | 0.3342 | 0.0028 | 0.4175 |
| Energy at which absorption first reaches 1 per µm (eV) | 2.109 | 2.164 | 2.125 | 0.057 | 1.744 |
| Absorption 0.5 eV above the least direct gap (1/µm) | 6.42 | 5.14 | 6.47 | 1.28 | 5.35 |
| Absorption 1 eV above the least direct gap (1/µm) | 21.19 | 18.37 | 21.27 | 2.82 | 18.26 |
| Ideal solar efficiency of a 500 nm film (%) | 18.27 | 17.08 | 18.00 | 1.23 | 24.11 |
| Ideal solar efficiency of a 2 µm film (%) | 19.85 | 18.98 | 19.56 | 0.93 | 26.25 |
| Solar limit of a perfect absorber with the same gap (%) | 24.60 | 24.60 | 24.24 | 0.36 | 31.65 |
| Reflectance at 589 nm (%) | 23.11 | 22.87 | 22.97 | 0.27 | 26.74 |

The error bar of HSE06's gaps is the 0.0159 eV between its two meshes, and covers the mesh alone.

#### Limits

The shift rests on HSE06. Another hybrid can give another gap, which the error bars don't cover.

Local fields differ between the axes, so they can change the birefringence by far more than its error bar here. A self-consistent response to a field includes them, and this spectrum doesn't.

```

mean index at 1064 nm: 2.546, not 2.526 (0.8% more)
local fields are still left out, and the other values, tables and pictures keep the first bands
wall time: 389 s on 16 CPU cores (Intel(R) Xeon(R) Processor)
```

Further known sources of error: the limited number of empty bands.

## Carrier masses of Ca2Sn5I2O6 (S5)

The bands are VASP's, in r²SCAN, with a Hubbard U where the polymorph has one.

The values are those of state S5, which stands for the polymorph.

### The bands

The cell, in Å, is the one relaxed in r²SCAN+rVV10, with 15 atoms. Tensors below are in its Cartesian frame, directions in square brackets are the nearest short multiples of its vectors, within 8°, and k-points are fractions of its reciprocal vectors.

```
    5.7876     0.0097     0.0045
    0.4889     7.6739    -0.0269
    2.7227     2.4048     7.2360
```

The density was found in r²SCAN without spin–orbit coupling, in VASP, with plane waves to 500 eV on a 5×4×4 mesh. rVV10, which serves the forces, is left out.

VASP printed these iterations, with the energy, its change and the residuals:

```
       N       E                     dE             d eps       ncg     rms          rms(c)
DAV:   1    -0.258614099471E+03   -0.25861E+03   -0.39252E+00 12672   0.298E+01    0.314E+00
DAV:   2    -0.258549851849E+03    0.64248E-01   -0.58671E-01 14784   0.165E+01    0.150E+00
DAV:   3    -0.258568250920E+03   -0.18399E-01   -0.27030E-01 14784   0.633E+00    0.117E+00
DAV:   4    -0.258569385872E+03   -0.11350E-02   -0.50756E-02 14784   0.502E+00    0.753E-01
DAV:   5    -0.258572590748E+03   -0.32049E-02   -0.13572E-02 14488   0.217E+00    0.217E-01
DAV:   6    -0.258572538573E+03    0.52175E-04   -0.40820E-03 14768   0.101E+00    0.580E-02
DAV:   7    -0.258572419309E+03    0.11926E-03   -0.85298E-04 10704   0.504E-01    0.413E-02
DAV:   8    -0.258572292201E+03    0.12711E-03   -0.12648E-04  7832   0.210E-01    0.265E-02
DAV:   9    -0.258572195077E+03    0.97123E-04   -0.46588E-05  6792   0.167E-01    0.755E-03
DAV:  10    -0.258572172991E+03    0.22086E-04   -0.38194E-05  6576   0.152E-01    0.625E-03
DAV:  11    -0.258572177160E+03   -0.41690E-05   -0.22631E-05  6288   0.139E-01    0.381E-03
DAV:  12    -0.258572182962E+03   -0.58012E-05   -0.17610E-05  5784   0.982E-02    0.380E-03
DAV:  13    -0.258572176182E+03    0.67792E-05   -0.14669E-05  5712   0.118E-01    0.206E-03
DAV:  14    -0.258572173474E+03    0.27083E-05   -0.14080E-05  5712   0.786E-02
   1 F= -.25857217E+03 E0= -.25857217E+03  d E =-.160490E-29
```

Transport needs the bands' slopes within a few kT of each edge, which a uniform mesh smooths over where a valley is narrow. So the levels were found on an 8×6×6 mesh, and its spacing was then halved, up to three times, wherever a band bends sharply near an edge. That gave 396 distinct k-points, 148 of them on the uniform mesh. 3 valence and 3 conduction bands come within 1.2 eV of the edges, and BoltzTraP2 fitted each by a Fourier series that reaches 162 Å in real space. The density, the levels and the fit took 2379 s on 16 CPUs (AMD EPYC).

These are the levels in eV that VASP returned at the 160 k-points that come nearest to either edge, with the nearest first. V1 is the highest valence level and C1 the lowest conduction level.

| k | V3 | V2 | V1 | C1 | C2 | C3 |
| --- | --- | --- | --- | --- | --- | --- |
| (0.5, 0.5, 0) | 3.2965 | 3.4843 | 4.3034 | 5.8634 | 6.7589 | 7.6108 |
| (0.5, 0.458, 0) | 3.2948 | 3.4894 | 4.2979 | 5.8675 | 6.7585 | 7.6147 |
| (0.5, 0.5, 0.042) | 3.2957 | 3.4834 | 4.2988 | 5.8728 | 6.7604 | 7.6121 |
| (0.469, 0.5, 0) | 3.2931 | 3.4787 | 4.2962 | 5.8695 | 6.7526 | 7.6045 |
| (0.469, 0.417, 0) | 3.2861 | 3.5015 | 4.2817 | 5.8704 | 6.7728 | 7.6079 |
| (0.469, 0.5, −0.042) | 3.2915 | 3.4745 | 4.2948 | 5.8816 | 6.7522 | 7.6075 |
| (0.438, 0.417, 0) | 3.2751 | 3.4877 | 4.2668 | 5.8735 | 6.7779 | 7.5712 |
| (0.469, 0.458, 0.042) | 3.2906 | 3.4855 | 4.2895 | 5.8735 | 6.7642 | 7.6054 |
| (0.5, 0.458, −0.042) | 3.2947 | 3.4907 | 4.2903 | 5.8754 | 6.7625 | 7.6134 |
| (0.438, 0.458, 0) | 3.2802 | 3.4704 | 4.2765 | 5.8761 | 6.7563 | 7.5760 |
| (0.469, 0.458, −0.042) | 3.2901 | 3.4834 | 4.2899 | 5.8762 | 6.7653 | 7.6030 |
| (0.469, −0.458, 0) | 3.2916 | 3.4824 | 4.2872 | 5.8811 | 6.7420 | 7.6134 |
| (0.5, 0.417, 0) | 3.2900 | 3.5043 | 4.2822 | 5.8796 | 6.7571 | 7.6262 |
| (0.438, 0.417, 0.042) | 3.2750 | 3.4884 | 4.2619 | 5.8797 | 6.7797 | 7.5741 |
| (0.469, 0.417, 0.042) | 3.2853 | 3.4992 | 4.2800 | 5.8799 | 6.7712 | 7.6119 |
| (0.438, 0.375, 0) | 3.2679 | 3.5125 | 4.2473 | 5.8803 | 6.7981 | 7.5733 |
| (0.438, 0.458, 0.042) | 3.2803 | 3.4737 | 4.2687 | 5.8805 | 6.7602 | 7.5781 |
| (0.5, 0.5, 0.083) | 3.2933 | 3.4809 | 4.2858 | 5.8998 | 6.7648 | 7.6165 |
| (0.469, 0.375, 0) | 3.2787 | 3.5256 | 4.2600 | 5.8839 | 6.7804 | 7.6204 |
| (0.438, 0.417, −0.042) | 3.2739 | 3.4853 | 4.2630 | 5.8842 | 6.7797 | 7.5723 |
| (0.438, 0.5, 0) | 3.2823 | 3.4624 | 4.2753 | 5.8870 | 6.7354 | 7.5860 |
| (0.438, 0.375, −0.042) | 3.2671 | 3.5129 | 4.2415 | 5.8871 | 6.8028 | 7.5728 |
| (0.406, 0.417, 0) | 3.2559 | 3.4634 | 4.2393 | 5.8887 | 6.7737 | 7.5200 |
| (0.5, 0.417, 0.083) | 3.2852 | 3.4937 | 4.2769 | 5.9193 | 6.7519 | 7.6416 |
| (0.438, 0.333, 0) | 3.2591 | 3.5424 | 4.2204 | 5.8968 | 6.8144 | 7.5820 |
| (0.438, 0.5, −0.083) | 3.2770 | 3.4475 | 4.2693 | 5.9334 | 6.7323 | 7.6001 |
| (0.406, 0.458, 0) | 3.2607 | 3.4453 | 4.2467 | 5.8976 | 6.7410 | 7.5365 |
| (0.406, 0.375, −0.042) | 3.2482 | 3.4864 | 4.2185 | 5.8990 | 6.8069 | 7.5110 |
| (0.438, 0.417, 0.083) | 3.2735 | 3.4874 | 4.2490 | 5.9007 | 6.7857 | 7.5833 |
| (0.406, 0.417, −0.042) | 3.2546 | 3.4583 | 4.2380 | 5.9025 | 6.7712 | 7.5235 |
| (0.5, 0.417, −0.083) | 3.2901 | 3.5090 | 4.2537 | 5.9093 | 6.7723 | 7.6172 |
| (0.438, 0.5, 0.083) | 3.2818 | 3.4717 | 4.2452 | 5.9111 | 6.7490 | 7.5949 |
| (0.438, 0.417, −0.083) | 3.2718 | 3.4812 | 4.2512 | 5.9119 | 6.7841 | 7.5740 |
| (0.375, 0.333, 0) | 3.2156 | 3.4824 | 4.1629 | 5.9149 | 6.8508 | 7.4248 |
| (0.375, 0.417, 0) | 3.2266 | 3.4300 | 4.2024 | 5.9149 | 6.7628 | 7.4615 |
| (0.438, 0.333, −0.083) | 3.2586 | 3.5464 | 4.1991 | 5.9163 | 6.8328 | 7.5745 |
| (0.438, −0.417, −0.083) | 3.2661 | 3.4628 | 4.2475 | 5.9756 | 6.6861 | 7.6336 |
| (0.5, 0.417, 0.167) | 3.2755 | 3.4837 | 4.2425 | 6.0071 | 6.7611 | 7.6815 |
| (0.375, 0.417, 0.083) | 3.2241 | 3.4401 | 4.1770 | 5.9242 | 6.7852 | 7.4743 |
| (0.5, 0.5, 0.167) | 3.2832 | 3.4722 | 4.2424 | 5.9936 | 6.7801 | 7.6355 |
| (0.438, −0.417, 0) | 3.2745 | 3.4805 | 4.2416 | 5.9291 | 6.7003 | 7.6143 |
| (0.5, 0.333, 0) | 3.2729 | 3.5587 | 4.2280 | 5.9267 | 6.7491 | 7.6612 |
| (0.375, 0.333, 0.083) | 3.2120 | 3.4811 | 4.1524 | 5.9312 | 6.8619 | 7.4439 |
| (0.438, 0.333, 0.083) | 3.2577 | 3.5327 | 4.2138 | 5.9324 | 6.8098 | 7.5927 |
| (0.438, 0.5, −0.167) | 3.2672 | 3.4345 | 4.2339 | 6.0347 | 6.7373 | 7.6269 |
| (0.5, 0.333, 0.083) | 3.2694 | 3.5421 | 4.2334 | 5.9710 | 6.7293 | 7.6773 |
| (0.5, 0.333, −0.083) | 3.2768 | 3.5714 | 4.1921 | 5.9425 | 6.7760 | 7.6364 |
| (0.375, 0.333, −0.083) | 3.2145 | 3.4794 | 4.1500 | 5.9451 | 6.8476 | 7.4306 |
| (0.438, −0.417, −0.167) | 3.2573 | 3.4510 | 4.2212 | 6.0693 | 6.6817 | 7.6730 |
| (0.375, 0.5, 0) | 3.2301 | 3.4053 | 4.2030 | 5.9494 | 6.6863 | 7.5175 |
| (0.438, −0.417, 0.083) | 3.2795 | 3.4950 | 4.2006 | 5.9511 | 6.7179 | 7.6173 |
| (0.438, 0.25, −0.083) | 3.2414 | 3.6216 | 4.1342 | 5.9523 | 6.8579 | 7.6182 |
| (0.438, 0.417, −0.167) | 3.2645 | 3.4694 | 4.2114 | 6.0100 | 6.7956 | 7.5585 |
| (0.5, 0.333, 0.167) | 3.2628 | 3.5307 | 4.2098 | 6.0517 | 6.7290 | 7.7106 |
| (0.438, 0.25, 0) | 3.2397 | 3.6082 | 4.1578 | 5.9573 | 6.8267 | 7.6138 |
| (0.375, 0.25, 0) | 3.2047 | 3.5385 | 4.1057 | 5.9579 | 6.9141 | 7.4269 |
| (0.438, 0.417, 0.167) | 3.2639 | 3.4818 | 4.2068 | 5.9752 | 6.8076 | 7.6292 |
| (0.375, 0.5, 0.083) | 3.2292 | 3.4244 | 4.1642 | 5.9599 | 6.7101 | 7.5290 |
| (0.375, 0.25, −0.083) | 3.2071 | 3.5461 | 4.0887 | 5.9612 | 6.9283 | 7.4259 |
| (0.5, 0.417, −0.167) | 3.2829 | 3.5031 | 4.2049 | 6.0024 | 6.7882 | 7.5957 |
| (0.375, 0.5, −0.083) | 3.2274 | 3.3835 | 4.2035 | 6.0047 | 6.6698 | 7.5365 |
| (0.375, 0.417, −0.083) | 3.2244 | 3.4152 | 4.1949 | 5.9643 | 6.7501 | 7.4785 |
| (0.312, 0.333, 0.083) | 3.1194 | 3.3997 | 4.0774 | 5.9681 | 6.8670 | 7.3066 |
| (0.438, −0.333, −0.083) | 3.2490 | 3.5188 | 4.1971 | 6.0344 | 6.6467 | 7.6643 |
| (0.5, 0.417, 0.25) | 3.2592 | 3.4777 | 4.1950 | 6.1135 | 6.7806 | 7.7418 |
| (0.5, 0.5, 0.25) | 3.2655 | 3.4618 | 4.1921 | 6.1124 | 6.7964 | 7.6734 |
| (0.438, 0.5, 0.167) | 3.2721 | 3.4713 | 4.1916 | 5.9928 | 6.7696 | 7.6322 |
| (0.312, 0.333, 0) | 3.1303 | 3.3902 | 4.0847 | 5.9762 | 6.8462 | 7.2795 |
| (0.375, 0.333, 0.167) | 3.1985 | 3.4778 | 4.1262 | 5.9804 | 6.8786 | 7.5061 |
| (0.438, 0.5, −0.25) | 3.2531 | 3.4288 | 4.1861 | 6.1565 | 6.7454 | 7.6502 |
| (0.375, 0.417, 0.167) | 3.2123 | 3.4430 | 4.1306 | 5.9806 | 6.8121 | 7.5273 |
| (0.438, 0.333, 0.167) | 3.2488 | 3.5230 | 4.1856 | 6.0024 | 6.8235 | 7.6366 |
| (0.312, 0.417, 0.083) | 3.1196 | 3.3672 | 4.0896 | 5.9829 | 6.7653 | 7.3584 |
| (0.438, −0.333, −0.167) | 3.2458 | 3.5061 | 4.1819 | 6.1147 | 6.6335 | 7.7081 |
| (0.438, −0.333, 0) | 3.2552 | 3.5392 | 4.1797 | 5.9907 | 6.6749 | 7.6315 |
| (0.375, 0.25, 0.083) | 3.1988 | 3.5296 | 4.1081 | 5.9885 | 6.9051 | 7.4452 |
| (0.5, 0.25, 0.083) | 3.2519 | 3.6088 | 4.1769 | 6.0479 | 6.6991 | 7.7070 |
| (0.438, −0.417, −0.25) | 3.2460 | 3.4495 | 4.1762 | 6.1779 | 6.6895 | 7.7366 |
| (0.312, 0.417, 0) | 3.1282 | 3.3490 | 4.1154 | 5.9923 | 6.7309 | 7.3454 |
| (0.312, 0.333, 0.167) | 3.1011 | 3.4097 | 4.0537 | 5.9938 | 6.8801 | 7.3788 |
| (0.375, 0.5, −0.167) | 3.2232 | 3.3695 | 4.1716 | 6.1092 | 6.6618 | 7.5825 |
| (0.5, 0.25, −0.083) | 3.2560 | 3.6507 | 4.1254 | 5.9965 | 6.7707 | 7.6227 |
| (0.5, 0.333, 0.25) | 3.2474 | 3.5276 | 4.1698 | 6.1451 | 6.7480 | 7.7118 |
| (0.438, 0.333, −0.167) | 3.2571 | 3.5399 | 4.1589 | 5.9970 | 6.8509 | 7.5054 |
| (0.5, 0.25, 0) | 3.2520 | 3.6299 | 4.1645 | 5.9988 | 6.7310 | 7.6839 |
| (0, 0, 0.5) | 3.1353 | 3.6330 | 3.7033 | 5.9991 | 6.9855 | 7.2924 |
| (0.312, 0.25, 0) | 3.1403 | 3.4324 | 4.0397 | 6.0000 | 6.9541 | 7.2510 |
| (0.438, 0.417, −0.25) | 3.2520 | 3.4575 | 4.1657 | 6.1392 | 6.8000 | 7.5247 |
| (0.375, −0.417, 0) | 3.2157 | 3.4315 | 4.1626 | 6.0025 | 6.6388 | 7.5629 |
| (0.312, 0.25, 0.083) | 3.1282 | 3.4353 | 4.0493 | 6.0030 | 6.9455 | 7.2929 |
| (0.5, 0.25, 0.167) | 3.2460 | 3.5977 | 4.1632 | 6.1200 | 6.6939 | 7.7112 |
| (0.438, 0.25, −0.167) | 3.2485 | 3.6236 | 4.0948 | 6.0048 | 6.8832 | 7.4896 |
| (0.438, 0.25, 0.083) | 3.2381 | 3.5926 | 4.1598 | 6.0051 | 6.8078 | 7.6110 |
| (0.375, 0.417, −0.167) | 3.2209 | 3.4026 | 4.1600 | 6.0652 | 6.7438 | 7.5160 |
| (0.438, −0.333, 0.083) | 3.2654 | 3.5573 | 4.1308 | 6.0067 | 6.7016 | 7.6130 |
| (0.438, 0.417, 0.25) | 3.2445 | 3.4744 | 4.1583 | 6.0732 | 6.8318 | 7.6849 |
| (0.5, 0.417, −0.25) | 3.2657 | 3.4885 | 4.1570 | 6.1309 | 6.7929 | 7.5794 |
| (0.375, 0.25, −0.167) | 3.2148 | 3.5473 | 4.0575 | 6.0109 | 6.9373 | 7.3883 |
| (0.375, 0.167, −0.083) | 3.2047 | 3.5938 | 4.0407 | 6.0143 | 6.9484 | 7.4614 |
| (0.062, 0, 0.5) | 3.1313 | 3.6230 | 3.7056 | 6.0150 | 6.9757 | 7.2886 |
| (0, 0, 0.417) | 3.1319 | 3.5898 | 3.7338 | 6.0158 | 6.9482 | 7.3142 |
| (0.5, 0.417, 0.333) | 3.2376 | 3.4745 | 4.1496 | 6.2200 | 6.7952 | 7.6391 |
| (0.375, −0.417, 0.083) | 3.2233 | 3.4495 | 4.1137 | 6.0174 | 6.6622 | 7.5771 |
| (0.5, 0.5, 0.333) | 3.2429 | 3.4535 | 4.1492 | 6.2287 | 6.8009 | 7.6540 |
| (0.062, 0, 0.417) | 3.1349 | 3.5732 | 3.7370 | 6.0177 | 6.9398 | 7.3015 |
| (0.438, 0.333, 0.25) | 3.2298 | 3.5168 | 4.1486 | 6.0893 | 6.8452 | 7.6535 |
| (0.312, 0.25, −0.083) | 3.1471 | 3.4347 | 4.0191 | 6.0211 | 6.9457 | 7.2530 |
| (0.312, 0.417, 0.167) | 3.1048 | 3.3813 | 4.0411 | 6.0219 | 6.7945 | 7.4113 |
| (0.438, 0.25, 0.167) | 3.2278 | 3.5823 | 4.1446 | 6.0742 | 6.8105 | 7.6306 |
| (0.438, −0.333, −0.25) | 3.2371 | 3.5060 | 4.1440 | 6.2042 | 6.6441 | 7.7557 |
| (0.312, 0.333, −0.083) | 3.1339 | 3.3836 | 4.0708 | 6.0227 | 6.8178 | 7.2969 |
| (0.5, 0.333, −0.167) | 3.2766 | 3.5705 | 4.1412 | 6.0231 | 6.7924 | 7.5684 |
| (0.312, 0.25, 0.167) | 3.1139 | 3.4436 | 4.0471 | 6.0244 | 6.9337 | 7.3684 |
| (0.375, 0.333, −0.167) | 3.2147 | 3.4725 | 4.1167 | 6.0259 | 6.8446 | 7.4315 |
| (0.438, −0.417, 0.167) | 3.2737 | 3.4984 | 4.1405 | 6.0366 | 6.7309 | 7.6397 |
| (0.438, 0.5, −0.333) | 3.2357 | 3.4303 | 4.1396 | 6.2681 | 6.7493 | 7.6547 |
| (0.375, 0.5, 0.167) | 3.2187 | 3.4341 | 4.1018 | 6.0280 | 6.7343 | 7.5726 |
| (0.438, 0.5, 0.25) | 3.2514 | 3.4630 | 4.1371 | 6.1046 | 6.7858 | 7.6847 |
| (0.312, 0.5, 0.083) | 3.1164 | 3.3579 | 4.0708 | 6.0305 | 6.6831 | 7.4336 |
| (0.125, 0.083, 0.417) | 3.1149 | 3.5060 | 3.8132 | 6.0306 | 6.8909 | 7.2795 |
| (0.438, −0.25, −0.167) | 3.2383 | 3.5759 | 4.1354 | 6.1621 | 6.6061 | 7.7294 |
| (0.062, 0.083, 0.417) | 3.1104 | 3.5281 | 3.7949 | 6.0313 | 6.9063 | 7.2738 |
| (0.312, 0.5, 0) | 3.1242 | 3.3359 | 4.1114 | 6.0321 | 6.6471 | 7.4267 |
| (0.375, 0.167, −0.167) | 3.2145 | 3.6036 | 4.0103 | 6.0324 | 6.9667 | 7.4228 |
| (0.062, 0.083, 0.5) | 3.1164 | 3.5771 | 3.7402 | 6.0332 | 6.9481 | 7.2806 |
| (0.25, 0.333, 0.083) | 3.0166 | 3.3209 | 4.0050 | 6.0361 | 6.8311 | 7.2007 |
| (0.375, 0.167, 0) | 3.2030 | 3.5796 | 4.0600 | 6.0364 | 6.9211 | 7.4434 |
| (0.375, 0.25, 0.167) | 3.1843 | 3.5244 | 4.0998 | 6.0381 | 6.9043 | 7.4968 |
| (0.5, 0.333, 0.333) | 3.2240 | 3.5284 | 4.1277 | 6.2414 | 6.7684 | 7.5831 |
| (0.438, −0.417, −0.333) | 3.2305 | 3.4546 | 4.1266 | 6.2792 | 6.7026 | 7.7126 |
| (0.25, 0.25, 0.167) | 3.0635 | 3.3732 | 3.9911 | 6.0411 | 6.9114 | 7.2574 |
| (0.25, 0.333, 0.167) | 3.0088 | 3.3437 | 3.9796 | 6.0418 | 6.8557 | 7.2557 |
| (0.5, 0.167, 0.167) | 3.2261 | 3.6655 | 4.1239 | 6.1855 | 6.6742 | 7.6489 |
| (0.438, 0.167, 0) | 3.2248 | 3.6636 | 4.1075 | 6.0429 | 6.8062 | 7.6227 |
| (0.125, 0.083, 0.5) | 3.1095 | 3.5560 | 3.7594 | 6.0432 | 6.9153 | 7.2963 |
| (0.5, 0.417, −0.333) | 3.2407 | 3.4738 | 4.1223 | 6.2611 | 6.7773 | 7.5785 |
| (0.062, 0, −0.417) | 3.1221 | 3.5920 | 3.7330 | 6.0445 | 6.9484 | 7.2888 |
| (0.5, 0.5, 0.417) | 3.2230 | 3.4487 | 4.1214 | 6.3212 | 6.7877 | 7.5714 |
| (0.25, 0.25, 0.083) | 3.0685 | 3.3527 | 3.9928 | 6.0473 | 6.9097 | 7.1939 |
| (0.312, 0.333, 0.25) | 3.0892 | 3.4190 | 4.0214 | 6.0478 | 6.8839 | 7.4693 |
| (0.5, 0.167, 0) | 3.2354 | 3.6918 | 4.1185 | 6.0819 | 6.7039 | 7.6858 |
| (0.438, 0.333, −0.25) | 3.2511 | 3.5247 | 4.1180 | 6.1218 | 6.8497 | 7.4182 |
| (0.125, 0.083, 0.333) | 3.1214 | 3.4503 | 3.8602 | 6.0497 | 6.8683 | 7.1856 |
| (0.5, 0.417, 0.417) | 3.2176 | 3.4711 | 4.1169 | 6.3156 | 6.7853 | 7.5415 |
| (0.438, −0.25, 0) | 3.2379 | 3.6137 | 4.1163 | 6.0631 | 6.6576 | 7.6312 |
| (0.375, 0.333, 0.25) | 3.1792 | 3.4756 | 4.0942 | 6.0521 | 6.8891 | 7.5940 |
| (0.438, 0.167, 0.083) | 3.2225 | 3.6478 | 4.1136 | 6.0995 | 6.7804 | 7.6060 |
| (0.312, 0.417, −0.083) | 3.1325 | 3.3327 | 4.1083 | 6.0541 | 6.6984 | 7.3710 |
| (0.5, 0.25, −0.167) | 3.2644 | 3.6580 | 4.0736 | 6.0544 | 6.7921 | 7.5269 |
| (0.312, 0.5, −0.083) | 3.1295 | 3.3163 | 4.1120 | 6.0944 | 6.6156 | 7.4501 |
| (0.5, 0.5, 0.5) | 3.2151 | 3.4473 | 4.1118 | 6.3595 | 6.7762 | 7.5400 |
| (0.062, 0, 0.333) | 3.1365 | 3.5046 | 3.7759 | 6.0552 | 6.8656 | 7.2550 |
| (0.125, 0, 0.417) | 3.1327 | 3.5449 | 3.7461 | 6.0569 | 6.9270 | 7.2843 |
| (0.312, 0.167, −0.083) | 3.1688 | 3.4691 | 3.9820 | 6.0570 | 7.0198 | 7.2576 |
| (0, 0.083, 0.5) | 3.1181 | 3.5864 | 3.7226 | 6.0571 | 6.9728 | 7.2786 |
| (0.375, −0.333, −0.167) | 3.1922 | 3.4664 | 4.1093 | 6.1756 | 6.5688 | 7.6289 |
| (0.25, 0.25, 0.25) | 3.0633 | 3.3943 | 3.9729 | 6.0582 | 6.9100 | 7.3137 |
| (0.062, 0.083, 0.333) | 3.1049 | 3.4706 | 3.8396 | 6.0614 | 6.8510 | 7.1872 |
| (0.125, 0, 0.5) | 3.1193 | 3.5949 | 3.7146 | 6.0616 | 6.9512 | 7.2975 |
| (0.375, −0.333, 0) | 3.1935 | 3.5002 | 4.0977 | 6.0618 | 6.6201 | 7.5721 |

BoltzTraP2 returned 4.3032 eV for the valence band's top and 5.8635 eV for the conduction band's bottom. Their difference is a gap of 1.560 eV, against 1.537 eV in the run that relaxed the cell, which had rVV10 and other settings. A semilocal gap is too narrow, and a hybrid functional widens it by mixing in exact exchange. In separate runs in our DFT code, the dielectric-dependent hybrid of r²SCAN made this state's gap 0.921 eV wider than r²SCAN did, so for transport the two sides were moved that much further apart. That matters only for carriers that heat excites across it, and leaves the masses as they are.

A series can swing between its points, so 28 further k-points beside the edges were calculated and kept out of the fit:

| k | V1 calculated | V1 fitted | C1 calculated | C1 fitted |
| --- | --- | --- | --- | --- |
| (0.366, 0.326, 0.005) | 4.1478 | 4.1478 | 5.9227 | 5.9227 |
| (0.369, 0.352, −0.026) | 4.1657 | 4.1657 | 5.9222 | 5.9221 |
| (0.399, 0.286, −0.016) | 4.1538 | 4.1537 | 5.9239 | 5.9239 |
| (0.419, 0.371, −0.068) | 4.2206 | 4.2206 | 5.9062 | 5.9063 |
| (0.366, 0.326, 0.171) | 4.1132 | 4.1132 | 5.9859 | 5.9859 |
| (0.369, 0.352, 0.14) | 4.1327 | 4.1327 | 5.9576 | 5.9576 |
| (0.399, 0.286, 0.15) | 4.1383 | 4.1383 | 6.0031 | 6.0031 |
| (0.419, 0.371, 0.099) | 4.2122 | 4.2122 | 5.9206 | 5.9206 |
| (0.366, 0.493, 0.005) | 4.1911 | 4.1911 | 5.9551 | 5.9550 |
| (0.369, −0.481, −0.026) | 4.1932 | 4.1932 | 5.9792 | 5.9792 |
| (0.399, 0.453, −0.016) | 4.2396 | 4.2395 | 5.9069 | 5.9068 |
| (0.419, −0.462, −0.068) | 4.2498 | 4.2498 | 5.9566 | 5.9567 |
| (0.491, 0.326, 0.005) | 4.2262 | 4.2262 | 5.9261 | 5.9262 |
| (0.494, 0.352, −0.026) | 4.2366 | 4.2365 | 5.9077 | 5.9077 |
| (−0.476, 0.286, −0.016) | 4.1717 | 4.1717 | 5.9852 | 5.9853 |
| (−0.456, 0.371, −0.068) | 4.1953 | 4.1955 | 5.9521 | 5.9522 |
| (0.491, 0.326, 0.171) | 4.2037 | 4.2036 | 6.0538 | 6.0539 |
| (0.494, 0.352, 0.14) | 4.2297 | 4.2297 | 6.0048 | 6.0047 |
| (−0.476, 0.286, 0.15) | 4.1837 | 4.1837 | 6.0940 | 6.0942 |
| (−0.456, 0.371, 0.099) | 4.2357 | 4.2358 | 5.9991 | 5.9990 |
| (0.491, 0.493, 0.005) | 4.3027 | 4.3027 | 5.8637 | 5.8637 |
| (0.494, −0.481, −0.026) | 4.3012 | 4.3011 | 5.8698 | 5.8697 |
| (−0.476, 0.453, −0.016) | 4.2861 | 4.2861 | 5.8787 | 5.8788 |
| (−0.456, −0.462, −0.068) | 4.2742 | 4.2743 | 5.8880 | 5.8880 |
| (0.491, 0.493, 0.171) | 4.2374 | 4.2374 | 5.9971 | 5.9972 |
| (0.494, −0.481, 0.14) | 4.2498 | 4.2498 | 5.9591 | 5.9591 |
| (−0.476, 0.453, 0.15) | 4.2563 | 4.2564 | 5.9942 | 5.9942 |
| (−0.456, −0.462, 0.099) | 4.2691 | 4.2692 | 5.9246 | 5.9246 |

Over all the bands, weighted by how near each level is to its edge, the root mean square miss is 0.1 meV. The series doesn't overshoot the calculated edges.

### Valleys and band edges

A valley is a minimum of a band's distance from the gap. Minima with a barrier of under 15 meV between them count as one valley, which is placed at a point of symmetry if it holds one, and its depth is that of its lowest point. These lie within 0.3 eV of their edge. Copies are those that symmetry makes, less any that are joined in that way, and more copies or bands hold more carriers at the same energy.

| Carriers | k | Depth (eV) | Copies | Bands |
| --- | --- | --- | --- | --- |
| holes | (0.5, 0.5, 0) | 0.000 | 1 | 1 |
| electrons | (0.5, 0.5, 0) | 0.000 | 1 | 1 |
| electrons | (0, 0, 0.5) | 0.136 | 1 | 1 |

The highest valence band is 0.67 eV wide among the calculated points, and the lowest conduction band 0.69 eV.

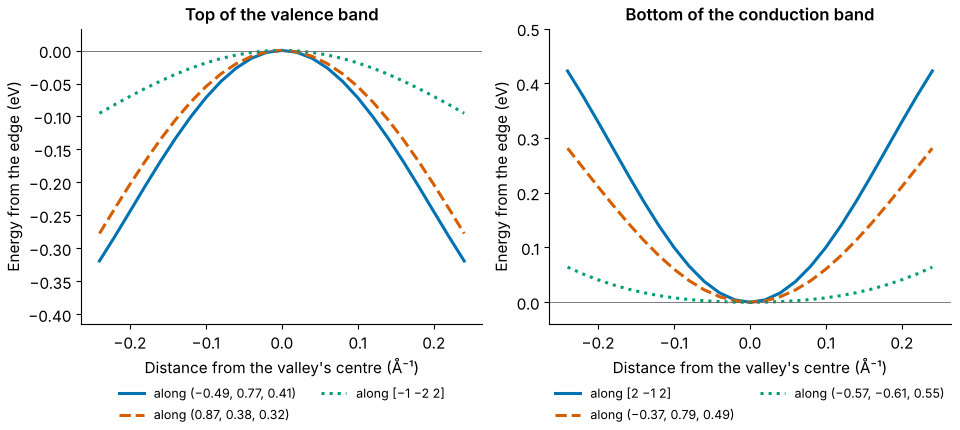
The interpolated bands of Ca2Sn5I2O6 (S5) near each edge, in r²SCAN, along the three principal axes of that side's conductivity. Thick lines are the band at the edge, and thin ones any of the next three that come into view. The two panels have their own scales.

The band at the holes' edge, in eV from that edge, through k = (0.5, 0.5, 0):

| Distance (Å⁻¹) | Along (−0.49, 0.77, 0.41) | Along (0.87, 0.38, 0.32) | Along [−1 −2 2] |
| --- | --- | --- | --- |
| −0.24 | −0.3190 | −0.2774 | −0.0951 |
| −0.22 | −0.2823 | −0.2398 | −0.0821 |
| −0.20 | −0.2442 | −0.2031 | −0.0696 |
| −0.18 | −0.2058 | −0.1681 | −0.0576 |
| −0.16 | −0.1685 | −0.1352 | −0.0464 |
| −0.14 | −0.1332 | −0.1051 | −0.0360 |
| −0.12 | −0.1007 | −0.0782 | −0.0268 |
| −0.10 | −0.0716 | −0.0548 | −0.0188 |
| −0.08 | −0.0467 | −0.0353 | −0.0121 |
| −0.06 | −0.0266 | −0.0199 | −0.0068 |
| −0.04 | −0.0118 | −0.0088 | −0.0029 |
| −0.02 | −0.0028 | −0.0020 | −0.0006 |
| 0.00 | 0.0002 | 0.0002 | 0.0002 |
| 0.02 | −0.0028 | −0.0020 | −0.0006 |
| 0.04 | −0.0118 | −0.0088 | −0.0029 |
| 0.06 | −0.0266 | −0.0199 | −0.0068 |
| 0.08 | −0.0467 | −0.0353 | −0.0121 |
| 0.10 | −0.0716 | −0.0548 | −0.0188 |
| 0.12 | −0.1007 | −0.0782 | −0.0268 |
| 0.14 | −0.1332 | −0.1051 | −0.0360 |
| 0.16 | −0.1685 | −0.1352 | −0.0464 |
| 0.18 | −0.2058 | −0.1681 | −0.0576 |
| 0.20 | −0.2442 | −0.2031 | −0.0696 |
| 0.22 | −0.2823 | −0.2398 | −0.0821 |
| 0.24 | −0.3190 | −0.2774 | −0.0951 |

Its rise is its mean move away from the gap at ±0.04 Å⁻¹, and a parabola has m/mₑ = 3.81 eV Å² × k² over that rise. These masses are the fitted series' at this one point, and the next section's average over all the warm carriers.

| Along | Rise (meV) | Mass (mₑ) |
| --- | --- | --- |
| (−0.49, 0.77, 0.41) | 12.00 | 0.51 |
| (0.87, 0.38, 0.32) | 9.00 | 0.68 |
| [−1 −2 2] | 3.10 | 2.0 |

The band at the electrons' edge, in eV from that edge, through k = (0.5, 0.5, 0):

| Distance (Å⁻¹) | Along [2 −1 2] | Along (−0.37, 0.79, 0.49) | Along (−0.57, −0.61, 0.55) |
| --- | --- | --- | --- |
| −0.24 | 0.4226 | 0.2815 | 0.0641 |
| −0.22 | 0.3776 | 0.2463 | 0.0518 |
| −0.20 | 0.3299 | 0.2112 | 0.0411 |
| −0.18 | 0.2809 | 0.1770 | 0.0318 |
| −0.16 | 0.2320 | 0.1442 | 0.0239 |
| −0.14 | 0.1847 | 0.1135 | 0.0174 |
| −0.12 | 0.1404 | 0.0854 | 0.0121 |
| −0.10 | 0.1004 | 0.0605 | 0.0080 |
| −0.08 | 0.0659 | 0.0394 | 0.0049 |
| −0.06 | 0.0378 | 0.0225 | 0.0027 |
| −0.04 | 0.0171 | 0.0101 | 0.0011 |
| −0.02 | 0.0043 | 0.0025 | 0.0002 |
| 0.00 | −0.0001 | −0.0001 | −0.0001 |
| 0.02 | 0.0043 | 0.0025 | 0.0002 |
| 0.04 | 0.0171 | 0.0101 | 0.0011 |
| 0.06 | 0.0378 | 0.0225 | 0.0027 |
| 0.08 | 0.0659 | 0.0394 | 0.0049 |
| 0.10 | 0.1004 | 0.0605 | 0.0080 |
| 0.12 | 0.1404 | 0.0854 | 0.0121 |
| 0.14 | 0.1847 | 0.1135 | 0.0174 |
| 0.16 | 0.2320 | 0.1442 | 0.0239 |
| 0.18 | 0.2809 | 0.1770 | 0.0318 |
| 0.20 | 0.3299 | 0.2112 | 0.0411 |
| 0.22 | 0.3776 | 0.2463 | 0.0518 |
| 0.24 | 0.4226 | 0.2815 | 0.0641 |

Its rises and masses are found in the same way.

| Along | Rise (meV) | Mass (mₑ) |
| --- | --- | --- |
| [2 −1 2] | 17.20 | 0.35 |
| (−0.37, 0.79, 0.49) | 10.20 | 0.60 |
| (−0.57, −0.61, 0.55) | 1.20 | 5.1 |

### Effective masses

The mass that counts for conduction averages over every valley and band that the carriers occupy. With one time τ between collisions, σ = ne²τ/m, so the calculated σ/τ and n give the tensor 1/m without any knowledge of τ.

For holes at 300 K, BoltzTraP2 returned these densities and conductivities, with σ/τ in 10¹⁶ S/(m s):

| Fermi level into the band (eV) | Holes per cm³ | xx | xy | xz | yy | yz | zz |
| --- | --- | --- | --- | --- | --- | --- | --- |
| −0.200 | 1.04×10¹⁶ | 0.0403 | −0.0046 | 0.0004 | 0.0368 | 0.0144 | 0.0206 |
| −0.180 | 2.24×10¹⁶ | 0.0874 | −0.0099 | 0.0008 | 0.0797 | 0.0313 | 0.0447 |
| −0.160 | 4.86×10¹⁶ | 0.1894 | −0.0214 | 0.0017 | 0.1727 | 0.0677 | 0.0968 |
| −0.140 | 1.05×10¹⁷ | 0.4103 | −0.0464 | 0.0036 | 0.3740 | 0.1467 | 0.2097 |
| −0.120 | 2.28×10¹⁷ | 0.8877 | −0.1004 | 0.0079 | 0.8091 | 0.3173 | 0.4536 |
| −0.100 | 4.92×10¹⁷ | 1.9169 | −0.2168 | 0.0170 | 1.7466 | 0.6849 | 0.9790 |
| −0.080 | 1.06×10¹⁸ | 4.1214 | −0.4659 | 0.0367 | 3.7525 | 1.4713 | 2.1029 |
| −0.060 | 2.26×10¹⁸ | 8.7807 | −0.9912 | 0.0786 | 7.9835 | 3.1291 | 4.4721 |
| −0.040 | 4.73×10¹⁸ | 18.3714 | −2.0681 | 0.1662 | 16.6543 | 6.5232 | 9.3215 |
| −0.020 | 9.59×10¹⁸ | 37.1748 | −4.1622 | 0.3436 | 33.5061 | 13.1070 | 18.7230 |
| 0.000 | 1.85×10¹⁹ | 71.2699 | −7.9039 | 0.6888 | 63.5655 | 24.8107 | 35.4189 |
| +0.020 | 3.33×10¹⁹ | 127.0460 | −13.8838 | 1.3346 | 111.3720 | 43.3272 | 61.7848 |
| +0.040 | 5.54×10¹⁹ | 209.0070 | −22.4021 | 2.5092 | 178.5770 | 69.1868 | 98.4930 |
| +0.060 | 8.60×10¹⁹ | 319.1990 | −33.4754 | 4.5948 | 263.3170 | 101.5750 | 144.2730 |

Between those rows, the 1.0×10¹⁷ holes per cm³ of a net doping of 10¹⁷ have this σ/τ, in the same unit:

```
    0.3897    -0.0441     0.0035
   -0.0441     0.3552     0.1393
    0.0035     0.1393     0.1991
```

Dividing by ne²/mₑ = 0.2818, also in that unit, gives 1/m in 1/mₑ:

```
    1.383    -0.157     0.012
   -0.157     1.261     0.494
    0.012     0.494     0.707
```

Its principal masses are 0.62 along (−0.48, 0.77, 0.41), 0.76 along (0.87, 0.38, 0.32) and 2.4 along [−1 −2 2]. The conductivity mass of grains side by side is their harmonic mean, 0.895 mₑ. The Fermi level lies 0.141 eV from the edge, inside the gap, where one parabolic band of free electrons would hold 1.06×10¹⁷ per cm³. The density-of-states mass is therefore (1.00×10¹⁷/1.06×10¹⁷)^(2/3) = 0.963 mₑ.

With four different tenths of the k-points left out of the fit, though never the two at the edges, the conductivity mass is 0.8953, 0.8955, 0.8956 and 0.8953. Its largest change, 1.4×10⁻⁴ mₑ, is taken as the error from the sampling.

For electrons at 300 K, BoltzTraP2 returned these densities and conductivities, with σ/τ in 10¹⁶ S/(m s):

| Fermi level into the band (eV) | Electrons per cm³ | xx | xy | xz | yy | yz | zz |
| --- | --- | --- | --- | --- | --- | --- | --- |
| −0.201 | 1.11×10¹⁶ | 0.0494 | −0.0138 | 0.0272 | 0.0302 | 0.0094 | 0.0480 |
| −0.181 | 2.40×10¹⁶ | 0.1072 | −0.0298 | 0.0590 | 0.0654 | 0.0204 | 0.1041 |
| −0.161 | 5.20×10¹⁶ | 0.2322 | −0.0646 | 0.1278 | 0.1417 | 0.0442 | 0.2255 |
| −0.141 | 1.13×10¹⁷ | 0.5029 | −0.1399 | 0.2768 | 0.3069 | 0.0958 | 0.4884 |
| −0.121 | 2.44×10¹⁷ | 1.0881 | −0.3026 | 0.5988 | 0.6641 | 0.2071 | 1.0568 |
| −0.101 | 5.27×10¹⁷ | 2.3495 | −0.6532 | 1.2929 | 1.4342 | 0.4471 | 2.2815 |
| −0.081 | 1.13×10¹⁸ | 5.0506 | −1.4034 | 2.7791 | 3.0840 | 0.9601 | 4.9027 |
| −0.061 | 2.41×10¹⁸ | 10.7569 | −2.9859 | 5.9178 | 6.5724 | 2.0409 | 10.4348 |
| −0.041 | 5.06×10¹⁸ | 22.4891 | −6.2291 | 12.3672 | 13.7587 | 4.2498 | 21.7851 |
| −0.021 | 1.03×10¹⁹ | 45.4274 | −12.5300 | 24.9624 | 27.8644 | 8.5202 | 43.8868 |
| −0.001 | 1.97×10¹⁹ | 86.7544 | −23.7526 | 47.6107 | 53.4732 | 16.0673 | 83.4210 |
| +0.019 | 3.54×10¹⁹ | 153.4800 | −41.5379 | 84.0733 | 95.4012 | 27.9190 | 146.5340 |
| +0.039 | 5.85×10¹⁹ | 249.3470 | −66.4291 | 136.2700 | 157.0890 | 44.4282 | 235.8300 |
| +0.059 | 8.98×10¹⁹ | 374.1350 | −97.8245 | 203.9470 | 240.5160 | 65.4613 | 349.9850 |

Between those rows, the 1.0×10¹⁷ electrons per cm³ of a net doping of 10¹⁷ have this σ/τ, in the same unit:

```
    0.4463    -0.1241     0.2456
   -0.1241     0.2724     0.0850
    0.2456     0.0850     0.4334
```

Dividing by ne²/mₑ = 0.2818, also in that unit, gives 1/m in 1/mₑ:

```
    1.584    -0.440     0.872
   -0.440     0.967     0.302
    0.872     0.302     1.538
```

Its principal masses are 0.41 along [2 −1 2], 0.73 along (−0.37, 0.79, 0.49) and 3.5 along (0.57, 0.61, −0.55). The conductivity mass of grains side by side is their harmonic mean, 0.734 mₑ. The Fermi level lies 0.144 eV from the edge, inside the gap, where one parabolic band of free electrons would hold 9.40×10¹⁶ per cm³. The density-of-states mass is therefore (1.00×10¹⁷/9.40×10¹⁶)^(2/3) = 1.04 mₑ.

With four different tenths of the k-points left out of the fit, though never the two at the edges, the conductivity mass is 0.7338, 0.7338, 0.7339 and 0.7338. Its largest change, 1.4×10⁻⁴ mₑ, is taken as the error from the sampling. BoltzTraP2's four fits and sums, for both carriers, took 50 s on 4 CPUs (AMD EPYC).

Hotter carriers reach further from the edge, where a band is no longer a parabola and other valleys begin:

| Carriers | T (K) | Lightest | Middle | Heaviest | Conductivity mass | Density-of-states mass |
| --- | --- | --- | --- | --- | --- | --- |
| holes | 300 | 0.617 | 0.758 | 2.45 | 0.895 | 0.963 |
| holes | 600 | 0.791 | 0.975 | 3.45 | 1.16 | 1.13 |
| holes | 900 | 0.964 | 1.40 | 4.66 | 1.53 | 1.31 |
| electrons | 300 | 0.410 | 0.734 | 3.52 | 0.734 | 1.04 |
| electrons | 600 | 0.499 | 0.807 | 3.48 | 0.850 | 1.16 |
| electrons | 900 | 0.640 | 0.894 | 4.08 | 1.03 | 1.32 |

### The undoped crystal

A band holds carriers as N = 2(m kT/2πħ²)^(3/2) levels at its edge would, with m the density-of-states mass above. Heat then excites nᵢ = √(N_c N_v) exp(−E_g/2kT) of each kind. The gap is 1.560 + 0.921 = 2.481 eV, with the correction from the dielectric-dependent hybrid of r²SCAN, and is kept at its value for atoms at rest. Hybrids differ in how much exact exchange they mix in, and so in the gap. In the calculation of this polymorph's optics, HSE06 widens it by 1.919 − 1.537 = 0.382 eV. That would multiply nᵢ at 300 K by exp((0.921 − 0.382) eV/2kT), which is about 34000, and shows how uncertain nᵢ is.

| T (K) | N_c (per cm³) | N_v (per cm³) | E_g/2kT | nᵢ (per cm³) | Fermi level above the valence top (eV) |
| --- | --- | --- | --- | --- | --- |
| 300 | 2.67×10¹⁹ | 2.37×10¹⁹ | 47.99 | 0.0362 | 1.239 |
| 600 | 8.85×10¹⁹ | 8.47×10¹⁹ | 24.00 | 3.28×10⁹ | 1.240 |
| 900 | 1.98×10²⁰ | 1.95×10²⁰ | 16.00 | 2.22×10¹³ | 1.240 |

### The Hall effect

With one kind of carrier alone, a Hall measurement gives n/r in place of the carriers' density n. With one time between collisions, the factor r is 1 for a single parabolic band, and departs from it where bands are warped or where light and heavy carriers conduct together. The sums were taken on a mesh of 99×75×75. For each carrier, S is the sum of v²(−∂f/∂E) along an axis, in 1/mₑ, and A is that of the slopes times the band's curvature in the plane of two axes, in 1/mₑ². For a field along axis 3, r₃ = A₁₂/(S₁S₂), and likewise for the others. None is given where the carriers would have to move along an axis with a mass over 3, since they would hop. A time that changes with energy would raise r. The fit and these sums took 17 s on 16 CPUs (AMD EPYC).

For holes, axes 1, 2 and 3 lie along (−0.48, 0.77, 0.41), (0.87, 0.38, 0.32) and [−1 −2 2].

| T (K) | Per cm³ | S₁ | S₂ | S₃ | A₂₃ | A₁₃ | A₁₂ | r₁ | r₂ | r₃ |
| --- | --- | --- | --- | --- | --- | --- | --- | --- | --- | --- |
| 300 | 10¹⁷ | 1.622 | 1.320 | 0.4086 | 0.5438 | 0.6698 | 2.118 | 1.01 | 1.01 | 0.99 |
| 300 | 10¹⁹ | 1.595 | 1.308 | 0.4008 | 0.5289 | 0.6459 | 2.061 | 1.01 | 1.01 | 0.99 |
| 300 | 10²⁰ | 1.392 | 1.220 | 0.3392 | 0.4178 | 0.4709 | 1.633 | 1.01 | 1.00 | 0.96 |
| 600 | 10¹⁷ | 1.180 | 1.110 | 0.2896 | 0.3371 | 0.3580 | 1.277 | 1.05 | 1.05 | 0.98 |
| 600 | 10¹⁹ | 1.166 | 1.103 | 0.2858 | 0.3304 | 0.3480 | 1.250 | 1.05 | 1.04 | 0.98 |
| 600 | 10²⁰ | 1.051 | 1.047 | 0.2557 | 0.2789 | 0.2712 | 1.037 | 1.04 | 1.01 | 0.96 |
| 900 | 10¹⁷ | 0.8431 | 0.9055 | 0.2150 | 0.2058 | 0.1861 | 0.7382 | 1.06 | 1.03 | 1.00 |
| 900 | 10¹⁹ | 0.8361 | 0.9016 | 0.2134 | 0.2030 | 0.1821 | 0.7265 | 1.06 | 1.02 | 1.00 |
| 900 | 10²⁰ | 0.7780 | 0.8681 | 0.2001 | 0.1798 | 0.1508 | 0.6305 | 1.04 | 0.97 | 0.98 |

For electrons, axes 1, 2 and 3 lie along [2 −1 2], (−0.37, 0.79, 0.49) and (−0.57, −0.61, 0.55).

| T (K) | Per cm³ | S₁ | S₂ | S₃ | A₂₃ | A₁₃ | A₁₂ | r₃ |
| --- | --- | --- | --- | --- | --- | --- | --- | --- |
| 300 | 10¹⁷ | 2.441 | 1.363 | 0.2845 | 0.3208 | 0.6704 | 3.312 | 1.00 |
| 300 | 10¹⁹ | 2.417 | 1.348 | 0.2878 | 0.3168 | 0.6707 | 3.239 | 0.99 |
| 300 | 10²⁰ | 2.227 | 1.251 | 0.3064 | 0.2752 | 0.6496 | 2.726 | 0.98 |
| 600 | 10¹⁷ | 2.004 | 1.231 | 0.2960 | 0.2261 | 0.5582 | 2.422 | 0.98 |
| 600 | 10¹⁹ | 1.989 | 1.226 | 0.2963 | 0.2230 | 0.5544 | 2.392 | 0.98 |
| 600 | 10²⁰ | 1.868 | 1.195 | 0.2975 | 0.1964 | 0.5189 | 2.164 | 0.97 |
| 900 | 10¹⁷ | 1.561 | 1.100 | 0.2657 | 0.1413 | 0.3966 | 1.731 | 1.01 |
| 900 | 10¹⁹ | 1.552 | 1.098 | 0.2653 | 0.1395 | 0.3935 | 1.716 | 1.01 |
| 900 | 10²⁰ | 1.477 | 1.077 | 0.2611 | 0.1247 | 0.3666 | 1.597 | 1.00 |

### Limits

A mass's error bar is its largest change when a tenth of the k-points is left out of the fit. That covers the sampling alone, and not the functional or the model. Along (0.57, 0.61, −0.55) the electrons' mass is over 3, so their motion that way would be by hopping, and band transport's values along it aren't to be believed. Spin–orbit coupling is left out of S5, though heavy elements make up much of a band edge in the run that relaxed the cell, so that side's mass is uncertain. No Boltzmann mobility is given. It would need the static permittivity and the elastic constants of this cell from DFT. Whether the crystal can be doped is a question for its defects.

## Thermoelectric transport in Ca2Sn5I2O6 (S5)

The bands are VASP's, in r²SCAN, with a Hubbard U where the polymorph has one.

The values are those of state S5, which stands for the polymorph. The bands, and any rates of scattering, are those of the calculation of the carriers.

### From the bands alone

The Seebeck coefficient S is the mean entropy that a carrier takes with it, over its charge. It depends on how the time between collisions changes with energy, and not on its size, so with few carriers, all of one kind, the bands nearly settle it. Rigid bands are filled to each doping. Two simple models show how much it hangs on the scattering: one time for all carriers, and a rate in proportion to the density of states, as sound waves give. σ/τ is the conductivity for each second of that one time. A mean S is tr(σS)/tr σ, in which each direction counts by its conductivity, so off-diagonal terms can put it outside the three entries shown. The second model's rate can turn the sign of S, which is that model's doing and no prediction. Where heat excites about as many carriers as the doping gives, electrons and holes cancel in S, which then hangs on the gap and on the ratio of their times.

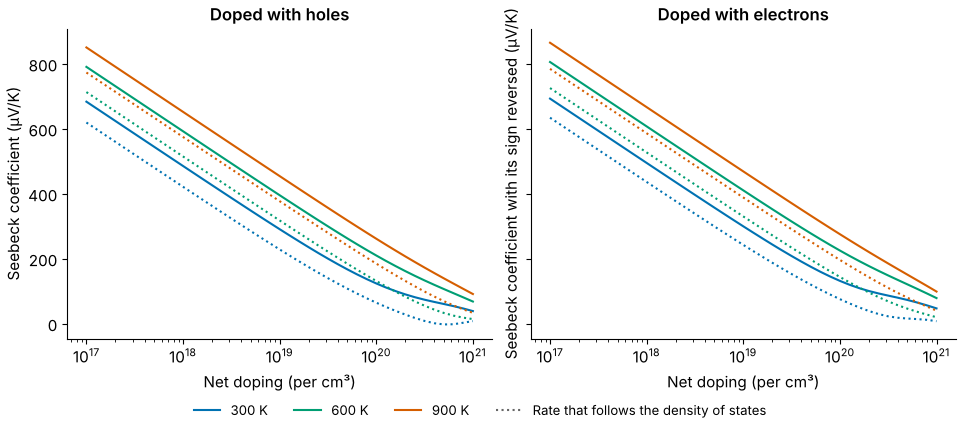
The Seebeck coefficient of Ca2Sn5I2O6 (S5) from its bands alone, for grains side by side. Solid lines give every carrier the same time between collisions, and dotted ones a rate of scattering in proportion to the density of states.

With holes, BoltzTraP2's sums give the following, with S in μV/K:

| T (K) | Net doping per cm³ | Fermi level into the band (eV) | S xx | S yy | S zz | Mean S | Mean S in the second model | σ/τ (S/(m s)) |
| --- | --- | --- | --- | --- | --- | --- | --- | --- |
| 300 | 10¹⁷ | −0.141 | +694 | +678 | +674 | +684 | +619 | 3.15×10¹⁵ |
| 300 | 3×10¹⁷ | −0.113 | +599 | +584 | +580 | +589 | +525 | 9.44×10¹⁵ |
| 300 | 10¹⁸ | −0.081 | +496 | +480 | +476 | +486 | +422 | 3.14×10¹⁶ |
| 300 | 3×10¹⁸ | −0.052 | +402 | +386 | +382 | +392 | +328 | 9.40×10¹⁶ |
| 300 | 10¹⁹ | −0.019 | +302 | +285 | +281 | +291 | +229 | 3.10×10¹⁷ |
| 300 | 3×10¹⁹ | +0.016 | +216 | +198 | +194 | +204 | +144 | 9.06×10¹⁷ |
| 300 | 10²⁰ | +0.068 | +137 | +114 | +112 | +124 | +65 | 2.77×10¹⁸ |
| 300 | 3×10²⁰ | +0.136 | +92 | +58 | +63 | +75 | +10 | 6.82×10¹⁸ |
| 300 | 10²¹ | +0.237 | +48 | +18 | +44 | +39 | +8 | 1.53×10¹⁹ |
| 600 | 10¹⁷ | −0.349 | +811 | +772 | +779 | +791 | +713 | 2.42×10¹⁵ |
| 600 | 3×10¹⁷ | −0.292 | +717 | +677 | +685 | +696 | +619 | 7.27×10¹⁵ |
| 600 | 10¹⁸ | −0.229 | +613 | +574 | +581 | +593 | +515 | 2.42×10¹⁶ |
| 600 | 3×10¹⁸ | −0.172 | +519 | +479 | +487 | +498 | +421 | 7.25×10¹⁶ |
| 600 | 10¹⁹ | −0.109 | +416 | +376 | +384 | +396 | +318 | 2.40×10¹⁷ |
| 600 | 3×10¹⁹ | −0.049 | +324 | +284 | +293 | +304 | +226 | 7.06×10¹⁷ |
| 600 | 10²⁰ | +0.024 | +230 | +188 | +200 | +210 | +131 | 2.21×10¹⁸ |
| 600 | 3×10²⁰ | +0.105 | +155 | +111 | +131 | +136 | +58 | 5.73×10¹⁸ |
| 600 | 10²¹ | +0.223 | +77 | +45 | +78 | +68 | +14 | 1.36×10¹⁹ |
| 900 | 10¹⁷ | −0.587 | +868 | +829 | +848 | +851 | +773 | 1.84×10¹⁵ |
| 900 | 3×10¹⁷ | −0.502 | +773 | +734 | +753 | +756 | +679 | 5.53×10¹⁵ |
| 900 | 10¹⁸ | −0.409 | +669 | +631 | +649 | +652 | +575 | 1.84×10¹⁶ |
| 900 | 3×10¹⁸ | −0.323 | +575 | +536 | +555 | +558 | +481 | 5.52×10¹⁶ |
| 900 | 10¹⁹ | −0.229 | +471 | +433 | +452 | +455 | +377 | 1.83×10¹⁷ |
| 900 | 3×10¹⁹ | −0.142 | +378 | +339 | +359 | +361 | +284 | 5.43×10¹⁷ |
| 900 | 10²⁰ | −0.042 | +277 | +240 | +261 | +262 | +185 | 1.73×10¹⁸ |
| 900 | 3×10²⁰ | +0.059 | +190 | +155 | +180 | +177 | +102 | 4.68×10¹⁸ |
| 900 | 10²¹ | +0.199 | +96 | +76 | +105 | +91 | +33 | 1.18×10¹⁹ |

With four different tenths of the k-points left out of the fit, the mean S at 300 K and 10¹⁹ holes per cm³ is +290.9, +291.0, +291.0 and +291.0.

With electrons, BoltzTraP2's sums give the following, with S in μV/K:

| T (K) | Net doping per cm³ | Fermi level into the band (eV) | S xx | S yy | S zz | Mean S | Mean S in the second model | σ/τ (S/(m s)) |
| --- | --- | --- | --- | --- | --- | --- | --- | --- |
| 300 | 10¹⁷ | −0.144 | −698 | −717 | −685 | −693 | −634 | 3.84×10¹⁵ |
| 300 | 3×10¹⁷ | −0.116 | −603 | −622 | −590 | −598 | −540 | 1.15×10¹⁶ |
| 300 | 10¹⁸ | −0.085 | −500 | −519 | −487 | −495 | −436 | 3.84×10¹⁶ |
| 300 | 3×10¹⁸ | −0.055 | −406 | −425 | −393 | −401 | −343 | 1.15×10¹⁷ |
| 300 | 10¹⁹ | −0.022 | −304 | −323 | −291 | −300 | −243 | 3.81×10¹⁷ |
| 300 | 3×10¹⁹ | +0.013 | −216 | −236 | −203 | −212 | −157 | 1.12×10¹⁸ |
| 300 | 10²⁰ | +0.064 | −132 | −158 | −120 | −132 | −76 | 3.55×10¹⁸ |
| 300 | 3×10²⁰ | +0.135 | −82 | −116 | −71 | −88 | −24 | 9.72×10¹⁸ |
| 300 | 10²¹ | +0.243 | −43 | −54 | −43 | −47 | −8 | 2.70×10¹⁹ |
| 600 | 10¹⁷ | −0.351 | −802 | −844 | −786 | −806 | −726 | 3.32×10¹⁵ |
| 600 | 3×10¹⁷ | −0.294 | −708 | −750 | −692 | −711 | −631 | 9.95×10¹⁵ |
| 600 | 10¹⁸ | −0.232 | −604 | −646 | −588 | −608 | −527 | 3.31×10¹⁶ |
| 600 | 3×10¹⁸ | −0.174 | −510 | −552 | −494 | −513 | −433 | 9.93×10¹⁶ |
| 600 | 10¹⁹ | −0.111 | −407 | −449 | −391 | −411 | −330 | 3.30×10¹⁷ |
| 600 | 3×10¹⁹ | −0.051 | −315 | −357 | −300 | −319 | −238 | 9.79×10¹⁷ |
| 600 | 10²⁰ | +0.023 | −220 | −261 | −206 | −225 | −144 | 3.16×10¹⁸ |
| 600 | 3×10²⁰ | +0.105 | −144 | −180 | −135 | −152 | −72 | 8.76×10¹⁸ |
| 600 | 10²¹ | +0.225 | −71 | −91 | −75 | −79 | −20 | 2.36×10¹⁹ |
| 900 | 10¹⁷ | −0.589 | −858 | −896 | −849 | −865 | −785 | 2.75×10¹⁵ |
| 900 | 3×10¹⁷ | −0.504 | −763 | −801 | −755 | −771 | −690 | 8.25×10¹⁵ |
| 900 | 10¹⁸ | −0.410 | −659 | −698 | −651 | −667 | −586 | 2.75×10¹⁶ |
| 900 | 3×10¹⁸ | −0.325 | −565 | −603 | −556 | −572 | −492 | 8.24×10¹⁶ |
| 900 | 10¹⁹ | −0.231 | −461 | −500 | −453 | −469 | −389 | 2.74×10¹⁷ |
| 900 | 3×10¹⁹ | −0.143 | −368 | −406 | −360 | −375 | −295 | 8.15×10¹⁷ |
| 900 | 10²⁰ | −0.043 | −267 | −304 | −261 | −276 | −196 | 2.64×10¹⁸ |
| 900 | 3×10²⁰ | +0.059 | −180 | −212 | −177 | −189 | −114 | 7.40×10¹⁸ |
| 900 | 10²¹ | +0.198 | −89 | −112 | −95 | −99 | −40 | 2.00×10¹⁹ |

With four different tenths of the k-points left out of the fit, the mean S at 300 K and 10¹⁹ electrons per cm³ is −299.9, −299.8, −299.9 and −299.9.

### Limits

The error bar on a Seebeck coefficient from the bands alone is its largest change when a tenth of the k-points is left out of the fit. That covers the sampling alone, and not the functional or the model. Along (0.57, 0.61, −0.55) the electrons' mass is over 3, so their motion that way would be by hopping, and band transport's values along it aren't to be believed. Spin–orbit coupling is left out of S5, though heavy elements make up much of a band edge in the run that relaxed the cell, so that side's mass is uncertain. No power factor is given. It would need the static permittivity and the elastic constants of this cell from DFT. The bands are taken as rigid, and as they are at 0 K. Whether the crystal can be doped so far, or survives these temperatures, isn't decided here.
